# Simulated properties of RbMgAuBr4, polymorph S2

The nominal charges in RbMgAuBr4 are Rb +1, Mg +2, Au +1 and Br -1. A structure search gave the polymorphs and their orderings their names. “The learned potential” is the interatomic potential of that search. These logs supplement a report on the compound, whose other calculations supply the inputs that aren't derived here.

S2, an ordered state, as relaxed in r²SCAN+rVV10 with no U, in fractional coordinates:
P-1; a 6.834, b 14.017, c 18.085, α 74.1, β 88.3, γ 87.7
Rb 2i 0.633 0.432 0.765
Rb 2i 0.138 0.830 0.981
Rb 2i 0.285 0.076 0.745
Rb 2i 0.870 0.695 0.507
Mg 2i 0.265 0.003 0.447
Mg 2i 0.751 0.243 0.305
Mg 2i 0.737 0.495 0.052
Mg 2i 0.235 0.252 0.201
Au 2i 0.673 0.407 0.494
Au 2i 0.381 0.764 0.365
Au 2i 0.277 0.986 0.143
Au 2i 0.765 0.754 0.113
Br 2i 0.122 0.889 0.368
Br 2i 0.556 0.358 0.384
Br 2i 0.860 0.580 0.157
Br 2i 0.391 0.155 0.106
Br 2i 0.852 0.451 0.593
Br 2i 0.183 0.816 0.179
Br 2i 0.298 0.070 0.935
Br 2i 0.672 0.672 0.339
Br 2i 0.431 0.129 0.318
Br 2i 0.924 0.115 0.429
Br 2i 0.559 0.360 0.181
Br 2i 0.069 0.382 0.066
Br 2i 0.412 0.605 0.035
Br 2i 0.941 0.647 0.713
Br 2i 0.595 0.900 0.464
Br 2i 0.075 0.855 0.785
Rb has 7 to 9 Br at 3.29–3.96 Å; Mg has 6 Br at 2.60–2.85 Å; Au has 2 Br at 2.41–2.45 Å.
By those neighbours, the Rb polyhedra share corners, edges and faces with one another and form sheets; the Mg polyhedra share corners and edges with one another and form sheets; no two Au share an anion. All the bonds between cations and anions together form a three-dimensional network.

A calculation below may use another cell or other axes, or relax the structure again.

## Charges and bonding of RbMgAuBr4 in polymorph S2

It is one ordered structure, in space group P-1.

Bader's analysis divides space at the surfaces across which the electron density has no gradient, so that each nucleus has a basin. The basins were found in the density of all electrons, rebuilt from the projector-augmented waves, with the weights of Yu and Trinkle in critic2. The smooth valence density was then added up in them, since a grid can't resolve the cusps at the nuclei.

The cell has 56 atoms, and these vectors in Å, which fix the axes x, y and z and all fractional coordinates: a₁ = (6.8341, -0.0074, -0.0056); a₂ = (0.5862, 14.0052, -0.0024); a₃ = (0.5562, 4.9316, 17.3902). The density is that of r²SCAN+rVV10 in VASP at 600 eV, on a 3×2×1 mesh of k-points, and is tabulated on a grid of 120×240×320 points.

```
       N       E                     dE             d eps       ncg     rms          rms(c)
DAV:   1    -0.104666379515E+04   -0.10467E+04   -0.11025E+01  3420   0.250E+01    0.168E+01
DAV:   2    -0.104672679076E+04   -0.62996E-01   -0.30424E+00  3510   0.540E+00    0.131E+01
DAV:   3    -0.104653310310E+04    0.19369E+00   -0.44516E-01  4350   0.490E+00    0.186E+00
DAV:   4    -0.104653592893E+04   -0.28258E-02   -0.44152E-01  3825   0.172E+00    0.142E+00
DAV:   5    -0.104652513179E+04    0.10797E-01   -0.70931E-02  4470   0.119E+00    0.249E+00
DAV:   6    -0.104651474144E+04    0.10390E-01   -0.14556E-02  4140   0.781E-01    0.463E-01
DAV:   7    -0.104651369480E+04    0.10466E-02   -0.98515E-03  3900   0.347E-01    0.372E-01
DAV:   8    -0.104651270286E+04    0.99194E-03   -0.38335E-03  3750   0.223E-01    0.709E-02
DAV:   9    -0.104651281223E+04   -0.10937E-03   -0.17611E-03  4500   0.105E-01    0.250E-01
DAV:  10    -0.104651282553E+04   -0.13306E-04   -0.23332E-04  3660   0.574E-02    0.202E-01
DAV:  11    -0.104651281532E+04    0.10217E-04   -0.10417E-04  2520   0.598E-02
   1 F= -.10465128E+04 E0= -.10465128E+04  d E =-.206668E-16
```

This is critic2's table, with the atoms in order of atomic number. Volumes are in bohr³, each of 0.14818 Å³. The last column has the valence electrons in each basin, and the columns cp, ncp and mult, which label the sites, aren't used. Nor are Pop and Lap, the sums of the whole density and its Laplacian, which the cusps spoil.

```
* Integrated atomic properties
# Integrable properties 1 to 4
# Id   cp   ncp   Name  Z   mult     Volume            Pop             Lap          electrons
  1    1    1      Mg   12  --   4.16986254E+01  1.03651002E+01  1.80137555E-01  3.33455604E-01
  2    2    2      Mg   12  --   4.22876749E+01  1.02640585E+01  1.49807579E-01  3.30287556E-01
  3    3    3      Mg   12  --   4.23106325E+01  1.02060003E+01  8.41779950E-01  3.31625635E-01
  4    4    4      Mg   12  --   4.18017487E+01  1.02519562E+01  1.35354706E-01  3.33526490E-01
  5    5    3      Mg   12  --   4.23106325E+01  1.02060003E+01  8.41779950E-01  3.31625635E-01
  6    6    4      Mg   12  --   4.18017487E+01  1.02519562E+01  1.35354706E-01  3.33526490E-01
  7    7    1      Mg   12  --   4.16986254E+01  1.03651002E+01  1.80137555E-01  3.33455604E-01
  8    8    2      Mg   12  --   4.22876749E+01  1.02640585E+01  1.49807579E-01  3.30287556E-01
  9    9    5      Br   35  --   2.35211214E+02  3.42863993E+01 -2.12990904E-01  7.55680934E+00
  10   10   6      Br   35  --   2.40048628E+02  3.65505371E+01 -1.19405269E+00  7.53905345E+00
  11   11   7      Br   35  --   2.44423248E+02  3.44848178E+01 -1.10317154E+00  7.51969307E+00
  12   12   8      Br   35  --   2.29241857E+02  4.02084252E+01 -8.47112022E-01  7.53598643E+00
  13   13   9      Br   35  --   2.36443144E+02  3.50757315E+01 -2.21047839E-01  7.45088145E+00
  14   14   10     Br   35  --   2.50560871E+02  3.65427743E+01  2.81382981E+00  7.46287019E+00
  15   15   11     Br   35  --   2.36771317E+02  3.54054106E+01 -1.97623231E+00  7.46880049E+00
  16   16   12     Br   35  --   2.54185459E+02  3.41552262E+01 -6.16092310E-01  7.46720409E+00
  17   17   13     Br   35  --   2.49527514E+02  3.72589075E+01  1.56643706E+00  7.84705182E+00
  18   18   14     Br   35  --   2.44586604E+02  3.50076417E+01  1.57726169E+00  7.84731919E+00
  19   19   15     Br   35  --   2.42029813E+02  3.51493503E+01  1.98754592E+00  7.84274974E+00
  20   20   16     Br   35  --   2.48621211E+02  3.51309874E+01 -1.25473958E-01  7.84635671E+00
  21   21   17     Br   35  --   2.58011291E+02  3.51179017E+01 -2.99671516E-01  7.82929179E+00
  22   22   18     Br   35  --   2.58803566E+02  3.47494566E+01 -1.22893533E-01  7.82448699E+00
  23   23   19     Br   35  --   2.40657931E+02  3.46455669E+01  2.63225400E-01  7.81928788E+00
  24   24   20     Br   35  --   2.48961270E+02  4.47487739E+01  2.13826620E+00  7.82885763E+00
  25   25   7      Br   35  --   2.44423248E+02  3.44848178E+01 -1.10317154E+00  7.51969307E+00
  26   26   8      Br   35  --   2.29241857E+02  4.02084252E+01 -8.47112019E-01  7.53598643E+00
  27   27   5      Br   35  --   2.35211214E+02  3.42863993E+01 -2.12990904E-01  7.55680934E+00
  28   28   6      Br   35  --   2.40048628E+02  3.65505371E+01 -1.19405269E+00  7.53905345E+00
  29   29   11     Br   35  --   2.36771317E+02  3.54054106E+01 -1.97623231E+00  7.46880049E+00
  30   30   12     Br   35  --   2.54185459E+02  3.41552262E+01 -6.16092308E-01  7.46720409E+00
  31   31   9      Br   35  --   2.36443144E+02  3.50757315E+01 -2.21047839E-01  7.45088145E+00
  32   32   10     Br   35  --   2.50560871E+02  3.65427743E+01  2.81382981E+00  7.46287019E+00
  33   33   15     Br   35  --   2.42029813E+02  3.51493503E+01  1.98754592E+00  7.84274974E+00
  34   34   16     Br   35  --   2.48621211E+02  3.51309874E+01 -1.25473958E-01  7.84635671E+00
  35   35   13     Br   35  --   2.49527514E+02  3.72589075E+01  1.56643706E+00  7.84705182E+00
  36   36   14     Br   35  --   2.44586604E+02  3.50076417E+01  1.57726169E+00  7.84731919E+00
  37   37   19     Br   35  --   2.40657931E+02  3.46455669E+01  2.63225401E-01  7.81928788E+00
  38   38   20     Br   35  --   2.48961270E+02  4.47487739E+01  2.13826620E+00  7.82885763E+00
  39   39   17     Br   35  --   2.58011291E+02  3.51179017E+01 -2.99671516E-01  7.82929179E+00
  40   40   18     Br   35  --   2.58803566E+02  3.47494566E+01 -1.22893533E-01  7.82448699E+00
  41   41   21     Rb   37  --   1.88988654E+02  3.55130701E+01 -7.96606244E-02  8.14304792E+00
  42   42   22     Rb   37  --   1.93460807E+02  3.51903475E+01 -6.11839883E+00  8.14149332E+00
  43   43   23     Rb   37  --   1.88825935E+02  3.49539413E+01 -3.39771962E-01  8.15071963E+00
  44   44   24     Rb   37  --   1.77576321E+02  3.56228438E+01  1.02146412E+00  8.15838930E+00
  45   45   23     Rb   37  --   1.88825935E+02  3.49539413E+01 -3.39771963E-01  8.15071963E+00
  46   46   24     Rb   37  --   1.77576321E+02  3.56228438E+01  1.02146412E+00  8.15838930E+00
  47   47   21     Rb   37  --   1.88988654E+02  3.55130701E+01 -7.96606244E-02  8.14304792E+00
  48   48   22     Rb   37  --   1.93460807E+02  3.51903475E+01 -6.11839883E+00  8.14149332E+00
  49   49   25     Au   79  --   1.90600616E+02  7.77168512E+01 -1.66018001E-01  1.88363913E+01
  50   50   26     Au   79  --   1.79744326E+02  7.69193133E+01  7.75788395E-01  1.88448538E+01
  51   51   27     Au   79  --   2.04797795E+02  7.57977715E+01  4.16289478E-02  1.88524342E+01
  52   52   28     Au   79  --   2.06602628E+02  8.23413529E+01 -6.99392866E-02  1.88570754E+01
  53   53   27     Au   79  --   2.04797795E+02  7.57977715E+01  4.16289474E-02  1.88524342E+01
  54   54   28     Au   79  --   2.06602628E+02  8.23413529E+01 -6.99392863E-02  1.88570754E+01
  55   55   25     Au   79  --   1.90600616E+02  7.77168512E+01 -1.66018001E-01  1.88363913E+01
  56   56   26     Au   79  --   1.79744326E+02  7.69193133E+01  7.75788395E-01  1.88448538E+01
------------------------------------------------------------------------------------------------
  Sum                            1.12335614E+04  2.14732103E+03 -3.08115755E-11  4.64000001E+02
```

critic2 took 30.0 s, reading the grids included, with 16 threads (Intel(R) Xeon(R) Processor).

The basins hold 464.000 of the cell's 464 valence electrons, and fill 1664.64 of its 1664.64 Å³. An atom's charge is the valence count that the calculation gives it, less the electrons N in its basin. Its radius is that of a sphere of the basin's volume.

| Site | Atoms | Fractional position | Valence | N | Charge (e) | Volume (Å³) | Radius (Å) |
| --- | --- | --- | --- | --- | --- | --- | --- |
| Rb1 | 2 | 0.633 0.432 0.765 | 9 | 8.143 | +0.857 | 28.01 | 1.88 |
| Rb2 | 2 | 0.138 0.830 0.981 | 9 | 8.142 | +0.858 | 28.67 | 1.90 |
| Rb3 | 2 | 0.285 0.076 0.745 | 9 | 8.151 | +0.849 | 27.98 | 1.88 |
| Rb4 | 2 | 0.870 0.695 0.507 | 9 | 8.158 | +0.842 | 26.31 | 1.85 |
| Mg1 | 2 | 0.265 0.003 0.447 | 2 | 0.334 | +1.667 | 6.18 | 1.14 |
| Mg2 | 2 | 0.751 0.243 0.305 | 2 | 0.330 | +1.670 | 6.27 | 1.14 |
| Mg3 | 2 | 0.737 0.495 0.052 | 2 | 0.332 | +1.668 | 6.27 | 1.14 |
| Mg4 | 2 | 0.235 0.252 0.201 | 2 | 0.334 | +1.667 | 6.19 | 1.14 |
| Au1 | 2 | 0.673 0.407 0.494 | 19 | 18.836 | +0.164 | 28.24 | 1.89 |
| Au2 | 2 | 0.381 0.764 0.365 | 19 | 18.845 | +0.155 | 26.64 | 1.85 |
| Au3 | 2 | 0.277 0.986 0.143 | 19 | 18.852 | +0.148 | 30.35 | 1.93 |
| Au4 | 2 | 0.765 0.754 0.113 | 19 | 18.857 | +0.143 | 30.62 | 1.94 |
| Br1 | 2 | 0.122 0.889 0.368 | 7 | 7.557 | -0.557 | 34.85 | 2.03 |
| Br2 | 2 | 0.556 0.358 0.384 | 7 | 7.539 | -0.539 | 35.57 | 2.04 |
| Br3 | 2 | 0.860 0.580 0.157 | 7 | 7.520 | -0.520 | 36.22 | 2.05 |
| Br4 | 2 | 0.391 0.155 0.106 | 7 | 7.536 | -0.536 | 33.97 | 2.01 |
| Br5 | 2 | 0.852 0.451 0.593 | 7 | 7.451 | -0.451 | 35.04 | 2.03 |
| Br6 | 2 | 0.183 0.816 0.179 | 7 | 7.463 | -0.463 | 37.13 | 2.07 |
| Br7 | 2 | 0.298 0.070 0.935 | 7 | 7.469 | -0.469 | 35.09 | 2.03 |
| Br8 | 2 | 0.672 0.672 0.339 | 7 | 7.467 | -0.467 | 37.67 | 2.08 |
| Br9 | 2 | 0.431 0.129 0.318 | 7 | 7.847 | -0.847 | 36.98 | 2.07 |
| Br10 | 2 | 0.924 0.115 0.429 | 7 | 7.847 | -0.847 | 36.24 | 2.05 |
| Br11 | 2 | 0.559 0.360 0.181 | 7 | 7.843 | -0.843 | 35.87 | 2.05 |
| Br12 | 2 | 0.069 0.382 0.066 | 7 | 7.846 | -0.846 | 36.84 | 2.06 |
| Br13 | 2 | 0.412 0.605 0.035 | 7 | 7.829 | -0.829 | 38.23 | 2.09 |
| Br14 | 2 | 0.941 0.647 0.713 | 7 | 7.824 | -0.824 | 38.35 | 2.09 |
| Br15 | 2 | 0.595 0.900 0.464 | 7 | 7.819 | -0.819 | 35.66 | 2.04 |
| Br16 | 2 | 0.075 0.855 0.785 | 7 | 7.829 | -0.829 | 36.89 | 2.07 |

For an error bar the charges were found again in r²SCAN with lighter settings: 500 eV, a 2×1×1 mesh, a grid of 96×200×250 points and no rVV10.

```
* Integrated atomic properties
# Integrable properties 1 to 4
# Id   cp   ncp   Name  Z   mult     Volume            Pop             Lap          electrons
  1    1    1      Mg   12  --   4.18599879E+01  1.00746907E+01 -1.43075632E+00  3.34267565E-01
  2    2    2      Mg   12  --   4.24589571E+01  1.03511249E+01 -1.21857991E-01  3.31080748E-01
  3    3    3      Mg   12  --   4.24512856E+01  1.08460759E+01  5.28204749E-01  3.32181524E-01
  4    4    4      Mg   12  --   4.19475218E+01  1.01099394E+01 -2.02154315E-01  3.34142423E-01
  5    5    3      Mg   12  --   4.24512856E+01  1.08460759E+01  5.28204749E-01  3.32181524E-01
  6    6    4      Mg   12  --   4.19475218E+01  1.01099394E+01 -2.02154315E-01  3.34142423E-01
  7    7    1      Mg   12  --   4.18599879E+01  1.00746907E+01 -1.43075632E+00  3.34267565E-01
  8    8    2      Mg   12  --   4.24589571E+01  1.03511249E+01 -1.21857991E-01  3.31080748E-01
  9    9    5      Br   35  --   2.35100756E+02  3.49004020E+01  3.36441614E-01  7.55730412E+00
  10   10   6      Br   35  --   2.39931483E+02  3.41673083E+01 -1.33730946E+00  7.53977239E+00
  11   11   7      Br   35  --   2.44515175E+02  3.40652803E+01 -1.99201860E-01  7.52087642E+00
  12   12   8      Br   35  --   2.29252581E+02  3.39614831E+01 -8.33114470E-01  7.53734854E+00
  13   13   9      Br   35  --   2.36565808E+02  3.40937653E+01  2.45759691E-01  7.45273493E+00
  14   14   10     Br   35  --   2.50487220E+02  3.40958443E+01 -5.92010304E-01  7.46480876E+00
  15   15   11     Br   35  --   2.36700391E+02  3.41561172E+01  2.77343392E+00  7.47071123E+00
  16   16   12     Br   35  --   2.54042721E+02  3.39236302E+01  3.89643829E-01  7.46858277E+00
  17   17   13     Br   35  --   2.49383677E+02  3.43038952E+01 -4.93300710E+00  7.84668301E+00
  18   18   14     Br   35  --   2.44419336E+02  3.59246492E+01  2.30042076E+00  7.84693160E+00
  19   19   15     Br   35  --   2.41932733E+02  3.47398877E+01 -9.44871707E-01  7.84316504E+00
  20   20   16     Br   35  --   2.48519681E+02  3.42728805E+01 -8.03608415E-01  7.84649165E+00
  21   21   17     Br   35  --   2.57885955E+02  3.43864849E+01  2.69348883E-01  7.82953621E+00
  22   22   18     Br   35  --   2.58695660E+02  3.42702331E+01  2.18166932E-01  7.82485445E+00
  23   23   19     Br   35  --   2.40632069E+02  6.71095778E+01  4.02200442E+00  7.81978264E+00
  24   24   20     Br   35  --   2.48847106E+02  3.89107225E+01 -2.90975965E+00  7.82916193E+00
  25   25   7      Br   35  --   2.44515175E+02  3.40652803E+01 -1.99201860E-01  7.52087642E+00
  26   26   8      Br   35  --   2.29252581E+02  3.39614831E+01 -8.33114472E-01  7.53734854E+00
  27   27   5      Br   35  --   2.35100756E+02  3.49004020E+01  3.36441617E-01  7.55730412E+00
  28   28   6      Br   35  --   2.39931483E+02  3.41673083E+01 -1.33730946E+00  7.53977239E+00
  29   29   11     Br   35  --   2.36700391E+02  3.41561172E+01  2.77343392E+00  7.47071123E+00
  30   30   12     Br   35  --   2.54042721E+02  3.39236302E+01  3.89643829E-01  7.46858277E+00
  31   31   9      Br   35  --   2.36565808E+02  3.40937653E+01  2.45759691E-01  7.45273493E+00
  32   32   10     Br   35  --   2.50487220E+02  3.40958443E+01 -5.92010305E-01  7.46480876E+00
  33   33   15     Br   35  --   2.41932733E+02  3.47398877E+01 -9.44871707E-01  7.84316504E+00
  34   34   16     Br   35  --   2.48519681E+02  3.42728805E+01 -8.03608415E-01  7.84649165E+00
  35   35   13     Br   35  --   2.49383677E+02  3.43038952E+01 -4.93300710E+00  7.84668301E+00
  36   36   14     Br   35  --   2.44419336E+02  3.59246492E+01  2.30042077E+00  7.84693160E+00
  37   37   19     Br   35  --   2.40632069E+02  6.71095778E+01  4.02200441E+00  7.81978264E+00
  38   38   20     Br   35  --   2.48847106E+02  3.89107225E+01 -2.90975965E+00  7.82916193E+00
  39   39   17     Br   35  --   2.57885955E+02  3.43864849E+01  2.69348883E-01  7.82953621E+00
  40   40   18     Br   35  --   2.58695660E+02  3.42702331E+01  2.18166932E-01  7.82485445E+00
  41   41   21     Rb   37  --   1.89035800E+02  3.45701904E+01 -5.99594216E-01  8.14052973E+00
  42   42   22     Rb   37  --   1.93536911E+02  3.59540044E+01  3.56267155E+00  8.13891395E+00
  43   43   23     Rb   37  --   1.88940397E+02  3.47193946E+01  1.93498804E+00  8.14859431E+00
  44   44   24     Rb   37  --   1.77771859E+02  3.46476545E+01 -5.24668320E-01  8.15690719E+00
  45   45   23     Rb   37  --   1.88940397E+02  3.47193946E+01  1.93498803E+00  8.14859431E+00
  46   46   24     Rb   37  --   1.77771859E+02  3.46476545E+01 -5.24668320E-01  8.15690719E+00
  47   47   21     Rb   37  --   1.89035800E+02  3.45701904E+01 -5.99594216E-01  8.14052973E+00
  48   48   22     Rb   37  --   1.93536911E+02  3.59540044E+01  3.56267155E+00  8.13891395E+00
  49   49   25     Au   79  --   1.90370467E+02  7.21216825E+01  5.60523444E-01  1.88340921E+01
  50   50   26     Au   79  --   1.79925422E+02  7.42586514E+01  6.62809189E-01  1.88442455E+01
  51   51   27     Au   79  --   2.04816070E+02  7.82284271E+01 -1.94707830E+00  1.88506213E+01
  52   52   28     Au   79  --   2.06753672E+02  7.56274482E+01 -4.25424583E-01  1.88556784E+01
  53   53   27     Au   79  --   2.04816070E+02  7.82284271E+01 -1.94707830E+00  1.88506213E+01
  54   54   28     Au   79  --   2.06753672E+02  7.56274482E+01 -4.25424583E-01  1.88556784E+01
  55   55   25     Au   79  --   1.90370467E+02  7.21216825E+01  5.60523443E-01  1.88340921E+01
  56   56   26     Au   79  --   1.79925422E+02  7.42586514E+01  6.62809187E-01  1.88442455E+01
------------------------------------------------------------------------------------------------
  Sum                            1.12335614E+04  2.13758289E+03 -2.58812971E-11  4.64000001E+02
```

critic2 took 22.6 s, reading the grids included, with 16 threads (Intel(R) Xeon(R) Processor).

Then they were found with those settings in the hybrid HSE06.

```
       N       E                     dE             d eps       ncg     rms          rms(c)
DAV:   1    -0.191157746755E+03   -0.19116E+03   -0.65211E+00  1620   0.192E+01    0.162E+01
DAV:   2    -0.191270173217E+03   -0.11243E+00   -0.75700E-01  1920   0.213E+00    0.151E+01
DAV:   3    -0.191267410553E+03    0.27627E-02   -0.61228E-02  1980   0.101E+00    0.120E+01
DAV:   4    -0.191261821822E+03    0.55887E-02   -0.31618E-02  1860   0.748E-01    0.883E+00
DAV:   5    -0.191261151400E+03    0.67042E-03   -0.92043E-03  1380   0.358E-01    0.675E+00
DAV:   6    -0.191261171119E+03   -0.19719E-04   -0.48143E-03  1080   0.217E-01    0.510E+00
DAV:   7    -0.191261150473E+03    0.20646E-04   -0.10797E-03   780   0.227E-01    0.396E+00
DAV:   8    -0.191261173809E+03   -0.23336E-04   -0.10817E-03   720   0.171E-01    0.296E+00
DAV:   9    -0.191261220933E+03   -0.47124E-04   -0.73248E-04   720   0.216E-01    0.223E+00
DAV:  10    -0.191261268794E+03   -0.47861E-04   -0.68527E-04   720   0.181E-01    0.169E+00
DAV:  11    -0.191261321663E+03   -0.52869E-04   -0.56088E-04   720   0.177E-01    0.129E+00
DAV:  12    -0.191261368448E+03   -0.46785E-04   -0.46218E-04   780   0.154E-01    0.953E-01
DAV:  13    -0.191261402440E+03   -0.33992E-04   -0.31782E-04   720   0.137E-01    0.732E-01
DAV:  14    -0.191261428626E+03   -0.26186E-04   -0.24345E-04   720   0.116E-01
   1 F= -.19126143E+03 E0= -.19126143E+03  d E =-.130771E-45
```

```
* Integrated atomic properties
# Integrable properties 1 to 4
# Id   cp   ncp   Name  Z   mult     Volume            Pop             Lap          electrons
  1    1    1      Mg   12  --   4.21995658E+01  1.00883175E+01 -1.42692758E+00  3.47092020E-01
  2    2    2      Mg   12  --   4.28105170E+01  1.03648046E+01 -1.14706142E-01  3.43921276E-01
  3    3    3      Mg   12  --   4.27975541E+01  1.08597073E+01  3.37514877E-01  3.44929460E-01
  4    4    4      Mg   12  --   4.22877522E+01  1.01236159E+01 -1.42610582E-01  3.46971367E-01
  5    5    3      Mg   12  --   4.27975706E+01  1.08597082E+01  3.37520056E-01  3.44929386E-01
  6    6    4      Mg   12  --   4.22877353E+01  1.01236154E+01 -1.42608993E-01  3.46971085E-01
  7    7    1      Mg   12  --   4.21995753E+01  1.00883178E+01 -1.42695769E+00  3.47092572E-01
  8    8    2      Mg   12  --   4.28104886E+01  1.03648023E+01 -1.14701309E-01  3.43919574E-01
  9    9    5      Br   35  --   2.35455001E+02  3.49035815E+01  3.92814320E-01  7.56049569E+00
  10   10   6      Br   35  --   2.40252794E+02  3.41710392E+01 -1.34528495E+00  7.54342144E+00
  11   11   7      Br   35  --   2.44831118E+02  3.40705282E+01 -1.22983422E-01  7.52581857E+00
  12   12   8      Br   35  --   2.29588950E+02  3.39665943E+01 -9.46701686E-01  7.54228177E+00
  13   13   9      Br   35  --   2.37089581E+02  3.41014486E+01  2.45453228E-01  7.46042247E+00
  14   14   10     Br   35  --   2.51457700E+02  3.41080439E+01 -5.78506813E-01  7.47710380E+00
  15   15   11     Br   35  --   2.37444046E+02  3.41673271E+01  2.63142288E+00  7.48192170E+00
  16   16   12     Br   35  --   2.54765771E+02  3.39324400E+01  4.90427280E-01  7.47745820E+00
  17   17   13     Br   35  --   2.49237765E+02  3.42983662E+01 -4.76474405E+00  7.84114778E+00
  18   18   14     Br   35  --   2.44218452E+02  3.59189386E+01  2.24455679E+00  7.84117642E+00
  19   19   15     Br   35  --   2.41708188E+02  3.47346417E+01 -9.19543279E-01  7.83748344E+00
  20   20   16     Br   35  --   2.48339083E+02  3.42673192E+01 -8.25591978E-01  7.84066693E+00
  21   21   17     Br   35  --   2.57886008E+02  3.43820290E+01  3.76137230E-01  7.82513082E+00
  22   22   18     Br   35  --   2.58526070E+02  3.42654737E+01  2.80735548E-01  7.82001796E+00
  23   23   19     Br   35  --   2.40613158E+02  6.71050132E+01  4.03997400E+00  7.81548927E+00
  24   24   20     Br   35  --   2.48842310E+02  3.89061513E+01 -2.90806092E+00  7.82474350E+00
  25   25   7      Br   35  --   2.44831143E+02  3.40705279E+01 -1.22981960E-01  7.52581876E+00
  26   26   8      Br   35  --   2.29588964E+02  3.39665933E+01 -9.46661151E-01  7.54228114E+00
  27   27   5      Br   35  --   2.35454980E+02  3.49035819E+01  3.92844809E-01  7.56049487E+00
  28   28   6      Br   35  --   2.40252766E+02  3.41710397E+01 -1.34527970E+00  7.54342189E+00
  29   29   11     Br   35  --   2.37444031E+02  3.41673279E+01  2.63142552E+00  7.48192202E+00
  30   30   12     Br   35  --   2.54765752E+02  3.39324414E+01  4.90431833E-01  7.47745804E+00
  31   31   9      Br   35  --   2.37089626E+02  3.41014467E+01  2.45446249E-01  7.46042230E+00
  32   32   10     Br   35  --   2.51457689E+02  3.41080413E+01 -5.78519429E-01  7.47710253E+00
  33   33   15     Br   35  --   2.41708151E+02  3.47346425E+01 -9.19549721E-01  7.83748344E+00
  34   34   16     Br   35  --   2.48339064E+02  3.42673182E+01 -8.25592252E-01  7.84066597E+00
  35   35   13     Br   35  --   2.49237816E+02  3.42983662E+01 -4.76481971E+00  7.84114772E+00
  36   36   14     Br   35  --   2.44218471E+02  3.59189391E+01  2.24456901E+00  7.84117674E+00
  37   37   19     Br   35  --   2.40613121E+02  6.71050149E+01  4.03992636E+00  7.81548932E+00
  38   38   20     Br   35  --   2.48842308E+02  3.89061483E+01 -2.90802164E+00  7.82474272E+00
  39   39   17     Br   35  --   2.57886067E+02  3.43820278E+01  3.76144005E-01  7.82513124E+00
  40   40   18     Br   35  --   2.58526010E+02  3.42654734E+01  2.80751310E-01  7.82001797E+00
  41   41   21     Rb   37  --   1.89202597E+02  3.45712429E+01 -6.15746159E-01  8.14158522E+00
  42   42   22     Rb   37  --   1.93924248E+02  3.59547875E+01  3.55790920E+00  8.14007117E+00
  43   43   23     Rb   37  --   1.89326619E+02  3.47200644E+01  1.83021790E+00  8.14979313E+00
  44   44   24     Rb   37  --   1.77984804E+02  3.46488080E+01 -5.63391756E-01  8.15836183E+00
  45   45   23     Rb   37  --   1.89326642E+02  3.47200773E+01  1.83024670E+00  8.14979365E+00
  46   46   24     Rb   37  --   1.77984830E+02  3.46488043E+01 -5.63413145E-01  8.15836174E+00
  47   47   21     Rb   37  --   1.89202637E+02  3.45712655E+01 -6.15744198E-01  8.14158554E+00
  48   48   22     Rb   37  --   1.93924238E+02  3.59547742E+01  3.55789649E+00  8.14007112E+00
  49   49   25     Au   79  --   1.89151088E+02  7.21052331E+01  5.37206684E-01  1.88182243E+01
  50   50   26     Au   79  --   1.78744796E+02  7.42431237E+01  6.15101777E-01  1.88292936E+01
  51   51   27     Au   79  --   2.03118893E+02  7.82070698E+01 -1.80797916E+00  1.88302975E+01
  52   52   28     Au   79  --   2.04976233E+02  7.56056138E+01 -4.96694976E-01  1.88346813E+01
  53   53   27     Au   79  --   2.03118871E+02  7.82070709E+01 -1.80796757E+00  1.88302986E+01
  54   54   28     Au   79  --   2.04976236E+02  7.56056135E+01 -4.96678522E-01  1.88346815E+01
  55   55   25     Au   79  --   1.89151141E+02  7.21052299E+01  5.37205200E-01  1.88182247E+01
  56   56   26     Au   79  --   1.78744815E+02  7.42431238E+01  6.15091192E-01  1.88292929E+01
------------------------------------------------------------------------------------------------
  Sum                            1.12335614E+04  2.13758266E+03  3.78631571E-11  4.64000001E+02
```

The error bar is the root of the sum of the squares of the two changes in each element's mean. It covers the settings and the choice between these two functionals, and not the choice of how to divide space.

| Element | First run (e) | Lighter settings (e) | HSE06 (e) | ± |
| --- | --- | --- | --- | --- |
| Rb | +0.852 | +0.854 | +0.853 | 0.003 |
| Mg | +1.668 | +1.667 | +1.654 | 0.013 |
| Au | +0.152 | +0.154 | +0.172 | 0.018 |
| Br | -0.668 | -0.669 | -0.670 | 0.001 |

Hirshfeld's rule divides space otherwise. It shares the density at each point among the atoms in proportion to their free, neutral densities, and usually gives smaller charges. Here it was applied to the smooth valence density of the first run.

```
* Integrated atomic properties
# Integrable properties 1 to 4
# Id   cp   ncp   Name  Z   mult     Volume            Pop             Lap          electrons
  1    1    1      Mg   12  --   1.42990223E+02  1.17628971E+01  2.36165781E+00  1.73329425E+00
  2    2    2      Mg   12  --   1.46825178E+02  1.16541162E+01  2.36049419E+00  1.72167150E+00
  3    3    3      Mg   12  --   1.45371916E+02  1.16006540E+01  2.35017678E+00  1.72770351E+00
  4    4    4      Mg   12  --   1.43439326E+02  1.16526974E+01  2.38169961E+00  1.73599837E+00
  5    5    3      Mg   12  --   1.45371916E+02  1.16006540E+01  2.35017678E+00  1.72770351E+00
  6    6    4      Mg   12  --   1.43439326E+02  1.16526974E+01  2.38169961E+00  1.73599837E+00
  7    7    1      Mg   12  --   1.42990223E+02  1.17628971E+01  2.36165781E+00  1.73329425E+00
  8    8    2      Mg   12  --   1.46825178E+02  1.16541162E+01  2.36049419E+00  1.72167150E+00
  9    9    5      Br   35  --   1.93977466E+02  3.38282062E+01 -6.77979519E-01  7.10722944E+00
  10   10   6      Br   35  --   1.97511309E+02  3.61148088E+01 -6.50873132E-01  7.11229715E+00
  11   11   7      Br   35  --   2.01461853E+02  3.40483039E+01 -6.12114308E-01  7.09178727E+00
  12   12   8      Br   35  --   1.91665633E+02  3.97679216E+01 -6.50360705E-01  7.10369166E+00
  13   13   9      Br   35  --   2.02583512E+02  3.47719147E+01 -4.29462215E-01  7.15830554E+00
  14   14   10     Br   35  --   2.08326422E+02  3.62253387E+01 -4.48137645E-01  7.15611775E+00
  15   15   11     Br   35  --   1.99264629E+02  3.50876116E+01 -4.39350647E-01  7.16219794E+00
  16   16   12     Br   35  --   2.14230543E+02  3.38435891E+01 -4.50272610E-01  7.16631366E+00
  17   17   13     Br   35  --   1.89789568E+02  3.65336853E+01 -1.32447824E+00  7.12451357E+00
  18   18   14     Br   35  --   1.86343277E+02  3.42826083E+01 -1.32434366E+00  7.12542402E+00
  19   19   15     Br   35  --   1.85783504E+02  3.44385332E+01 -1.29888503E+00  7.13531714E+00
  20   20   16     Br   35  --   1.89748658E+02  3.44139562E+01 -1.30490442E+00  7.13236582E+00
  21   21   17     Br   35  --   1.99945255E+02  3.44549043E+01 -1.18208765E+00  7.17022861E+00
  22   22   18     Br   35  --   2.01514104E+02  3.40855041E+01 -1.17080150E+00  7.16370358E+00
  23   23   19     Br   35  --   1.89118514E+02  3.39907191E+01 -1.14839068E+00  7.16817054E+00
  24   24   20     Br   35  --   1.94485436E+02  4.40895019E+01 -1.21635243E+00  7.17368215E+00
  25   25   7      Br   35  --   2.01461853E+02  3.40483039E+01 -6.12114308E-01  7.09178727E+00
  26   26   8      Br   35  --   1.91665633E+02  3.97679216E+01 -6.50360705E-01  7.10369166E+00
  27   27   5      Br   35  --   1.93977466E+02  3.38282062E+01 -6.77979519E-01  7.10722944E+00
  28   28   6      Br   35  --   1.97511309E+02  3.61148088E+01 -6.50873132E-01  7.11229715E+00
  29   29   11     Br   35  --   1.99264629E+02  3.50876116E+01 -4.39350647E-01  7.16219794E+00
  30   30   12     Br   35  --   2.14230543E+02  3.38435891E+01 -4.50272610E-01  7.16631366E+00
  31   31   9      Br   35  --   2.02583512E+02  3.47719147E+01 -4.29462215E-01  7.15830554E+00
  32   32   10     Br   35  --   2.08326422E+02  3.62253387E+01 -4.48137645E-01  7.15611775E+00
  33   33   15     Br   35  --   1.85783504E+02  3.44385332E+01 -1.29888503E+00  7.13531714E+00
  34   34   16     Br   35  --   1.89748658E+02  3.44139562E+01 -1.30490442E+00  7.13236582E+00
  35   35   13     Br   35  --   1.89789568E+02  3.65336853E+01 -1.32447824E+00  7.12451357E+00
  36   36   14     Br   35  --   1.86343277E+02  3.42826083E+01 -1.32434366E+00  7.12542402E+00
  37   37   19     Br   35  --   1.89118514E+02  3.39907191E+01 -1.14839068E+00  7.16817054E+00
  38   38   20     Br   35  --   1.94485436E+02  4.40895019E+01 -1.21635243E+00  7.17368215E+00
  39   39   17     Br   35  --   1.99945255E+02  3.44549043E+01 -1.18208765E+00  7.17022861E+00
  40   40   18     Br   35  --   2.01514104E+02  3.40855041E+01 -1.17080150E+00  7.16370358E+00
  41   41   21     Rb   37  --   2.91100093E+02  3.62150656E+01  1.76887428E+00  8.82462681E+00
  42   42   22     Rb   37  --   2.87695513E+02  3.58808310E+01  1.76222416E+00  8.81336276E+00
  43   43   23     Rb   37  --   2.80106322E+02  3.56520955E+01  1.79215172E+00  8.83052449E+00
  44   44   24     Rb   37  --   2.62971930E+02  3.63384729E+01  1.82432289E+00  8.85262503E+00
  45   45   23     Rb   37  --   2.80106322E+02  3.56520955E+01  1.79215172E+00  8.83052449E+00
  46   46   24     Rb   37  --   2.62971930E+02  3.63384729E+01  1.82432289E+00  8.85262503E+00
  47   47   21     Rb   37  --   2.91100093E+02  3.62150656E+01  1.76887428E+00  8.82462681E+00
  48   48   22     Rb   37  --   2.87695513E+02  3.58808310E+01  1.76222416E+00  8.81336276E+00
  49   49   25     Au   79  --   1.89197537E+02  7.77570797E+01 -5.21380091E-01  1.88687032E+01
  50   50   26     Au   79  --   1.80945865E+02  7.69685639E+01 -5.48813331E-01  1.88860257E+01
  51   51   27     Au   79  --   1.98908392E+02  7.58309477E+01 -5.81285315E-01  1.88769892E+01
  52   52   28     Au   79  --   2.01478721E+02  8.23699867E+01 -6.21328317E-01  1.88771297E+01
  53   53   27     Au   79  --   1.98908392E+02  7.58309477E+01 -5.81285315E-01  1.88769892E+01
  54   54   28     Au   79  --   2.01478721E+02  8.23699867E+01 -6.21328317E-01  1.88771297E+01
  55   55   25     Au   79  --   1.89197537E+02  7.77570797E+01 -5.21380091E-01  1.88687032E+01
  56   56   26     Au   79  --   1.80945865E+02  7.69685639E+01 -5.48813331E-01  1.88860257E+01
------------------------------------------------------------------------------------------------
  Sum                            1.12335614E+04  2.14732103E+03  1.05188747E-10  4.64000001E+02
```

critic2 took 46.1 s, reading the grids included, with 16 threads (Intel(R) Xeon(R) Processor).

| Element | Valence | Mean N | Hirshfeld charge (e) | Bader charge (e) |
| --- | --- | --- | --- | --- |
| Rb | 9 | 8.830 | +0.170 | +0.852 |
| Mg | 2 | 1.730 | +0.270 | +1.668 |
| Au | 19 | 18.877 | +0.123 | +0.152 |
| Br | 7 | 7.141 | -0.141 | -0.668 |

The nominal charges are oxidation states that were assumed with the composition, and not calculated, so they need not be this structure's. Against them the mean Bader charges are Rb +0.85 for +1 (85%), Mg +1.67 for +2 (83%), Au +0.15 for +1 (15%) and Br -0.67 for -1 (67%).

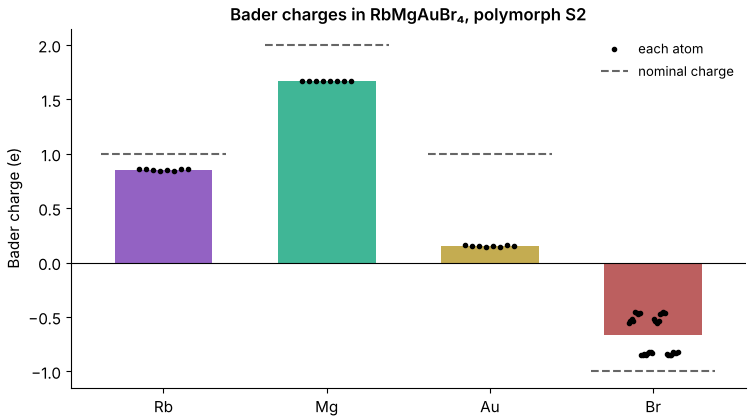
The Bader charge of each atom (dots) and each element's mean (bars), with the assumed nominal charges (dashed).

Neighbours are pairs with no third atom in the sphere that they span, and within 1.2 times either atom's nearest distance, with each distance scaled by the two covalent radii. A contact with under a fifth of the density of the densest one between the same elements is left out, as is one whose line dips twice. Along each pair's straight line the density of all electrons was interpolated, and its least value found. That lies close to the bond critical point of an unbent bond. It is low where closed shells touch, and higher where electrons are shared. Its place divides the distance into two radii.

| Pair | Distance (Å) | In the cell | Least density (e/Å³) | First radius (Å) | Second radius (Å) |
| --- | --- | --- | --- | --- | --- |
| Au3–Br6 | 2.406 | 2 | 0.641 | 1.20 | 1.20 |
| Au4–Br7 | 2.409 | 2 | 0.636 | 1.18 | 1.23 |
| Au4–Br3 | 2.416 | 2 | 0.627 | 1.18 | 1.23 |
| Au1–Br5 | 2.427 | 2 | 0.618 | 1.21 | 1.21 |
| Au2–Br8 | 2.430 | 2 | 0.615 | 1.22 | 1.22 |
| Au3–Br4 | 2.433 | 2 | 0.604 | 1.19 | 1.24 |
| Au1–Br2 | 2.436 | 2 | 0.598 | 1.19 | 1.24 |
| Au2–Br1 | 2.454 | 2 | 0.577 | 1.20 | 1.25 |
| Au1–Au2 | 3.006 | 2 | 0.214 | 1.50 | 1.50 |
| Mg1–Br15 | 2.600 | 2 | 0.186 | 0.96 | 1.64 |
| Mg4–Br14 | 2.603 | 2 | 0.186 | 0.96 | 1.64 |
| Mg1–Br15 | 2.608 | 2 | 0.180 | 0.96 | 1.64 |
| Mg4–Br16 | 2.616 | 2 | 0.177 | 0.97 | 1.65 |
| Mg2–Br14 | 2.618 | 2 | 0.178 | 0.97 | 1.65 |
| Mg2–Br16 | 2.623 | 2 | 0.176 | 0.97 | 1.65 |
| Mg3–Br13 | 2.623 | 2 | 0.177 | 0.97 | 1.65 |
| Mg3–Br13 | 2.630 | 2 | 0.173 | 0.97 | 1.66 |
| Mg4–Br4 | 2.644 | 2 | 0.169 | 0.98 | 1.67 |
| Mg1–Br1 | 2.650 | 2 | 0.167 | 0.98 | 1.67 |
| Mg3–Br3 | 2.677 | 2 | 0.158 | 0.99 | 1.69 |
| Mg3–Br12 | 2.690 | 2 | 0.151 | 1.00 | 1.69 |
| Mg4–Br11 | 2.691 | 2 | 0.149 | 1.00 | 1.70 |
| Mg4–Br9 | 2.697 | 2 | 0.147 | 1.00 | 1.70 |
| Mg3–Br12 | 2.701 | 2 | 0.146 | 1.00 | 1.70 |
| Mg2–Br2 | 2.721 | 2 | 0.139 | 1.01 | 1.71 |
| Mg2–Br11 | 2.723 | 2 | 0.140 | 1.01 | 1.72 |
| Mg2–Br9 | 2.725 | 2 | 0.139 | 1.01 | 1.72 |
| Mg2–Br10 | 2.726 | 2 | 0.135 | 1.01 | 1.72 |
| Mg1–Br10 | 2.727 | 2 | 0.138 | 1.01 | 1.72 |
| Mg1–Br10 | 2.728 | 2 | 0.136 | 1.01 | 1.72 |
| Mg1–Br9 | 2.748 | 2 | 0.129 | 1.02 | 1.73 |
| Mg4–Br12 | 2.844 | 2 | 0.105 | 1.05 | 1.79 |
| Mg3–Br11 | 2.847 | 2 | 0.104 | 1.05 | 1.79 |
| Rb4–Br15 | 3.292 | 2 | 0.090 | 1.58 | 1.71 |
| Rb4–Br5 | 3.347 | 2 | 0.085 | 1.61 | 1.74 |
| Rb1–Br5 | 3.363 | 2 | 0.081 | 1.61 | 1.75 |
| Rb3–Br16 | 3.363 | 2 | 0.078 | 1.61 | 1.75 |
| Rb3–Br7 | 3.423 | 2 | 0.074 | 1.61 | 1.81 |
| Rb3–Br1 | 3.430 | 2 | 0.068 | 1.65 | 1.78 |
| Rb2–Br7 | 3.450 | 2 | 0.062 | 1.66 | 1.79 |
| Rb4–Br2 | 3.450 | 2 | 0.067 | 1.66 | 1.79 |
| Rb3–Br8 | 3.455 | 2 | 0.071 | 1.62 | 1.83 |
| Rb4–Br8 | 3.457 | 2 | 0.068 | 1.62 | 1.83 |
| Rb1–Br8 | 3.463 | 2 | 0.067 | 1.63 | 1.84 |
| Rb1–Br11 | 3.507 | 2 | 0.062 | 1.65 | 1.86 |
| Rb1–Br13 | 3.512 | 2 | 0.060 | 1.69 | 1.83 |
| Rb2–Br16 | 3.515 | 2 | 0.060 | 1.65 | 1.86 |
| Rb2–Br13 | 3.518 | 2 | 0.057 | 1.69 | 1.83 |
| Rb1–Br6 | 3.525 | 2 | 0.054 | 1.69 | 1.83 |
| Rb2–Br4 | 3.534 | 2 | 0.057 | 1.70 | 1.84 |
| Rb2–Br6 | 3.548 | 2 | 0.059 | 1.67 | 1.88 |
| Rb4–Br10 | 3.548 | 2 | 0.057 | 1.67 | 1.88 |
| Rb4–Br5 | 3.551 | 2 | 0.059 | 1.67 | 1.88 |
| Rb1–Br3 | 3.599 | 2 | 0.051 | 1.69 | 1.91 |
| Rb4–Br1 | 3.615 | 2 | 0.050 | 1.70 | 1.92 |
| Rb1–Br2 | 3.638 | 2 | 0.046 | 1.71 | 1.93 |
| Rb1–Br14 | 3.648 | 2 | 0.044 | 1.75 | 1.90 |
| Rb2–Br12 | 3.652 | 2 | 0.046 | 1.72 | 1.94 |
| Rb4–Br14 | 3.657 | 2 | 0.045 | 1.72 | 1.94 |
| Rb2–Br7 | 3.699 | 2 | 0.046 | 1.74 | 1.96 |
| Rb1–Br3 | 3.756 | 2 | 0.036 | 1.77 | 1.99 |
| Rb3–Br15 | 3.765 | 2 | 0.037 | 1.77 | 2.00 |
| Rb3–Br9 | 3.816 | 2 | 0.033 | 1.79 | 2.02 |
| Rb3–Br6 | 3.861 | 2 | 0.031 | 1.81 | 2.05 |
| Rb4–Au1 | 3.383 | 2 | 0.081 | 1.62 | 1.76 |
| Rb2–Au4 | 3.432 | 2 | 0.073 | 1.65 | 1.78 |
| Rb3–Au2 | 3.445 | 2 | 0.074 | 1.62 | 1.83 |
| Rb3–Au3 | 3.604 | 2 | 0.052 | 1.69 | 1.91 |
| Rb3–Au4 | 3.957 | 2 | 0.032 | 1.82 | 2.14 |
| Rb1–Au4 | 4.008 | 2 | 0.027 | 1.88 | 2.12 |
| Rb4–Au1 | 4.030 | 2 | 0.028 | 1.85 | 2.18 |
| Rb2–Au3 | 4.048 | 2 | 0.024 | 1.90 | 2.15 |
| Rb1–Au2 | 4.075 | 2 | 0.028 | 1.87 | 2.20 |

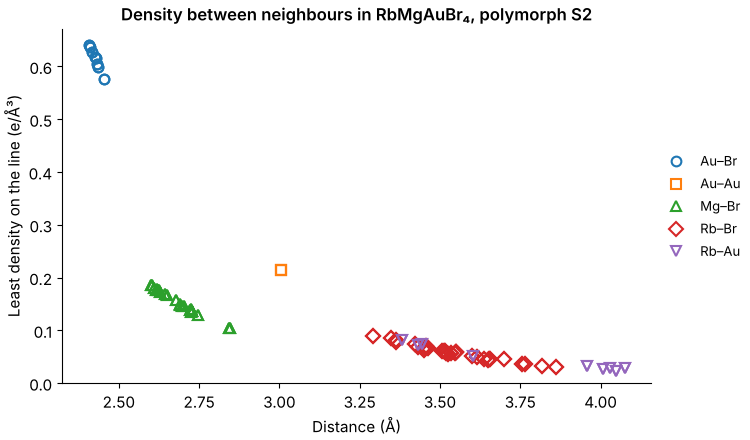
The least electron density on the straight line between each pair of neighbours, against their distance.

This is the density in e/Å³ along the densest contact of each pair of elements, against the share of the way from the first atom to the second.

| Share | Au–Br, 2.41 Å | Au–Au, 3.01 Å | Mg–Br, 2.60 Å | Rb–Br, 3.29 Å | Rb–Au, 3.38 Å |
| --- | --- | --- | --- | --- | --- |
| 0.15 | 36.3 | 16.9 | 8.26 | 5.1 | 4.62 |
| 0.20 | 14 | 7.07 | 2.52 | 2.34 | 2.2 |
| 0.25 | 6.76 | 2.99 | 0.801 | 1.29 | 1.18 |
| 0.30 | 3.21 | 1.34 | 0.313 | 0.652 | 0.581 |
| 0.35 | 1.62 | 0.659 | 0.195 | 0.314 | 0.274 |
| 0.40 | 0.948 | 0.369 | 0.195 | 0.158 | 0.138 |
| 0.45 | 0.696 | 0.249 | 0.243 | 0.098 | 0.0871 |
| 0.50 | 0.641 | 0.214 | 0.327 | 0.0929 | 0.0843 |
| 0.55 | 0.703 | 0.246 | 0.453 | 0.13 | 0.119 |
| 0.60 | 0.854 | 0.363 | 0.641 | 0.214 | 0.201 |
| 0.65 | 1.09 | 0.649 | 0.907 | 0.371 | 0.376 |
| 0.70 | 1.46 | 1.32 | 1.28 | 0.644 | 0.782 |
| 0.75 | 2.34 | 2.97 | 1.93 | 1.08 | 1.8 |
| 0.80 | 6.14 | 7.04 | 4.28 | 1.85 | 4.57 |
| 0.85 | 24.8 | 16.8 | 17.5 | 5.49 | 12 |

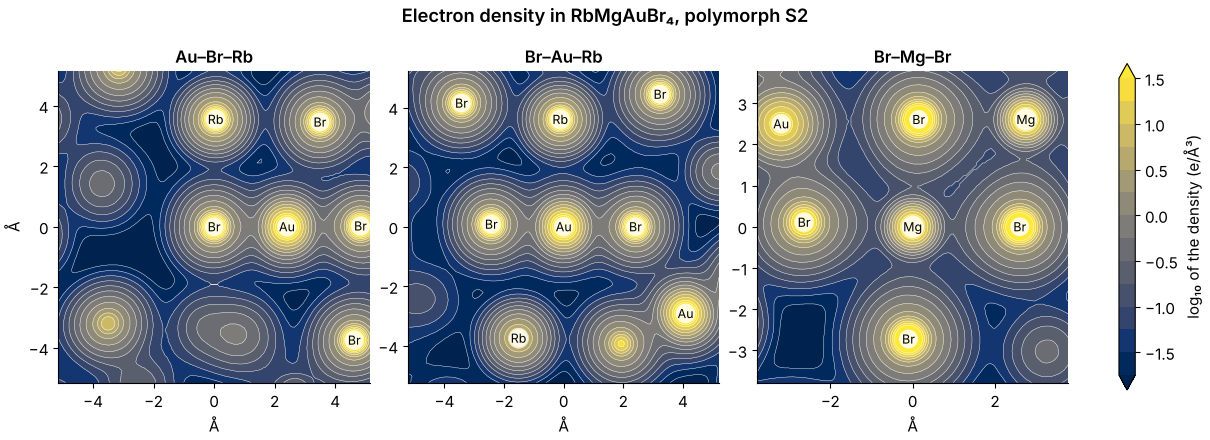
The density of all electrons in planes through Au–Br–Rb, Br–Au–Rb and Br–Mg–Br, with contours a quarter of a decade apart. Atoms within 0.35 Å of a plane are labelled.

The electron localisation function, ELF, is near 1 where electrons pair, 0.5 in a uniform gas, and near 0 between closed shells. It was found from the smooth valence orbitals on a grid of 42×84×108 points, so it is only qualitative near a nucleus, and means nothing inside the cores. These are its values along the same lines.

| Share | Au–Br | Au–Au | Mg–Br | Rb–Br | Rb–Au |
| --- | --- | --- | --- | --- | --- |
| 0.25 | 0.56 | 0.54 | 0.23 | 0.89 | 0.88 |
| 0.30 | 0.45 | 0.45 | 0.45 | 0.83 | 0.82 |
| 0.35 | 0.32 | 0.36 | 0.64 | 0.63 | 0.58 |
| 0.40 | 0.23 | 0.28 | 0.75 | 0.22 | 0.18 |
| 0.45 | 0.24 | 0.19 | 0.81 | 0.05 | 0.05 |
| 0.50 | 0.40 | 0.14 | 0.85 | 0.06 | 0.06 |
| 0.55 | 0.62 | 0.18 | 0.87 | 0.28 | 0.16 |
| 0.60 | 0.77 | 0.26 | 0.88 | 0.66 | 0.31 |
| 0.65 | 0.82 | 0.35 | 0.89 | 0.82 | 0.38 |
| 0.70 | 0.81 | 0.44 | 0.88 | 0.88 | 0.43 |
| 0.75 | 0.77 | 0.54 | 0.85 | 0.89 | 0.50 |

| Pair | Mean ELF where the density is least |
| --- | --- |
| Au–Br | 0.36 |
| Au–Au | 0.14 |
| Mg–Br | 0.63 |
| Rb–Br | 0.03 |
| Rb–Au | 0.02 |

Only the outer shell of Mg counts in this ELF, which raises it beside that element even where a bond is ionic. A high value there doesn't show covalent bonding.

Its maxima above 0.6 that lie over 0.45 Å from every nucleus mark bonding pairs, lone pairs, or the closed outer shell of an anion or a cation. One this close to a heavy atom can lie inside its core. In a void with almost no density the function is unreliable. Those over 0.5 Å beyond the nearest atom's covalent radius aren't listed. This is the highest beside each site.

| Nearest site | ELF | Fractional position | Distance (Å) | Next nearest | Its distance (Å) |
| --- | --- | --- | --- | --- | --- |
| Br3 | 0.92 | 0.214 0.440 0.806 | 0.82 | Au4 | 2.72 |
| Br4 | 0.91 | 0.667 0.821 0.935 | 0.83 | Au3 | 2.72 |
| Br2 | 0.91 | 0.452 0.583 0.648 | 0.87 | Au1 | 2.70 |
| Br1 | 0.91 | 0.905 0.083 0.676 | 0.80 | Au2 | 2.80 |
| Br7 | 0.91 | 0.405 0.060 0.954 | 0.81 | Au4 | 2.78 |
| Br6 | 0.91 | 0.905 0.190 0.787 | 0.83 | Au3 | 2.77 |
| Br5 | 0.91 | 0.952 0.417 0.593 | 0.83 | Au1 | 2.68 |
| Br8 | 0.91 | 0.357 0.381 0.667 | 0.81 | Au2 | 2.81 |
| Br9 | 0.91 | 0.524 0.917 0.704 | 0.88 | Rb3 | 2.96 |
| Br12 | 0.91 | 0.048 0.333 0.046 | 0.87 | Rb2 | 2.83 |
| Br10 | 0.90 | 0.048 0.845 0.546 | 0.84 | Rb4 | 2.74 |
| Br11 | 0.90 | 0.476 0.595 0.796 | 0.85 | Rb1 | 2.68 |
| Br14 | 0.90 | 0.952 0.583 0.731 | 0.87 | Br3 | 2.89 |
| Br15 | 0.90 | 0.429 0.155 0.509 | 0.81 | Rb4 | 2.83 |
| Br13 | 0.90 | 0.571 0.333 0.991 | 0.88 | Rb2 | 2.92 |
| Br16 | 0.90 | 0.048 0.917 0.759 | 0.88 | Rb3 | 2.77 |
| Rb3 | 0.90 | 0.714 0.929 0.296 | 0.76 | Br15 | 3.04 |
| Rb1 | 0.90 | 0.429 0.536 0.269 | 0.78 | Br2 | 2.90 |
| Rb4 | 0.90 | 0.810 0.655 0.500 | 0.75 | Br5 | 2.89 |
| Rb2 | 0.90 | 0.214 0.833 0.009 | 0.75 | Br6 | 3.01 |
| Au2 | 0.64 | 0.571 0.238 0.657 | 0.51 | Br8 | 2.06 |
| Au4 | 0.64 | 0.786 0.726 0.102 | 0.50 | Br3 | 2.07 |
| Au1 | 0.64 | 0.333 0.560 0.500 | 0.51 | Br5 | 2.18 |
| Au3 | 0.64 | 0.690 0.048 0.843 | 0.51 | Br6 | 2.07 |

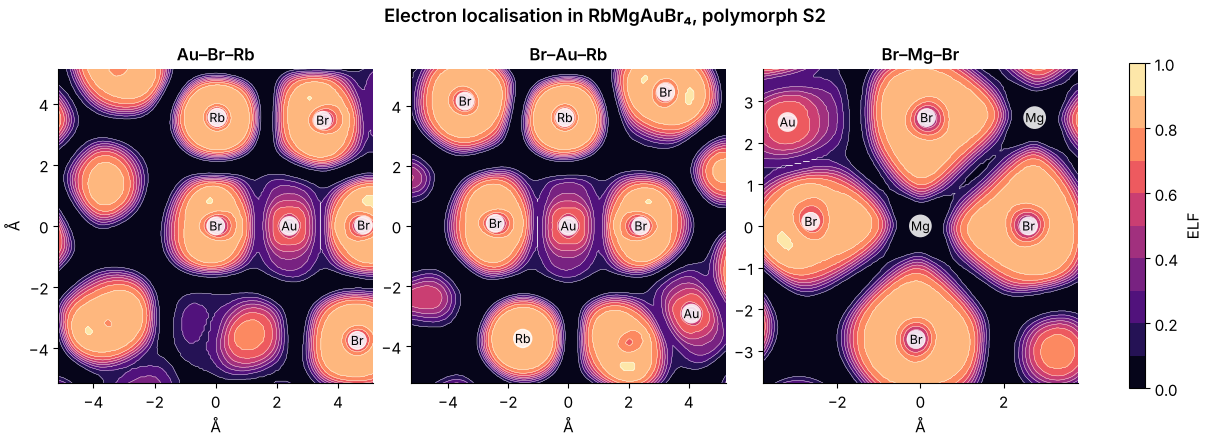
The electron localisation function of the valence electrons in planes through Au–Br–Rb, Br–Au–Rb and Br–Mg–Br. Atoms within 0.35 Å of a plane are labelled, and values inside their cores mean nothing. Any specks or ragged edges where the density is low are numerical noise.

VASP averages an electron's electrostatic energy in the smooth density over a small sphere round each nucleus. Between atoms of one element, a lower energy tends to bind the core electrons more tightly. It isn't a core level, which also feels exchange and correlation, and the true shape of the atom's own shells inside its sphere. So calculated core levels can split by more or less. These are VASP's values in eV, with the atoms in order of atomic number.

```
 average (electrostatic) potential at core
       1 -43.6648       2 -43.7938       3 -43.7888       4 -43.6649       5 -43.7888
       6 -43.6649       7 -43.6648       8 -43.7938       9 -68.8855      10 -68.8805
      11 -69.0159      12 -68.9082      13 -68.4328      14 -68.5110      15 -68.5431
      16 -68.3784      17 -68.6879      18 -68.7147      19 -68.6985      20 -68.7201
      21 -68.4761      22 -68.3586      23 -68.3744      24 -68.4384      25 -69.0159
      26 -68.9082      27 -68.8855      28 -68.8805      29 -68.5431      30 -68.3784
      31 -68.4328      32 -68.5110      33 -68.6985      34 -68.7201      35 -68.6879
      36 -68.7147      37 -68.3744      38 -68.4384      39 -68.4761      40 -68.3586
      41 -59.0675      42 -59.2912      43 -59.1238      44 -58.8806      45 -59.1238
      46 -58.8806      47 -59.0675      48 -59.2912      49 -97.1934      50 -96.9622
      51 -97.0313      52 -97.1235      53 -97.0313      54 -97.1235      55 -97.1934
      56 -96.9622
```

| Site | Energy at the core (eV) | Below the element's mean (eV) | Madelung potential of the Bader charges (V) | Of the nominal charges (V) |
| --- | --- | --- | --- | --- |
| Rb1 | -59.068 | -0.02 | -6.71 | -9.14 |
| Rb2 | -59.291 | +0.20 | -6.14 | -7.32 |
| Rb3 | -59.124 | +0.03 | -5.96 | -6.18 |
| Rb4 | -58.881 | -0.21 | -6.29 | -6.94 |
| Mg1 | -43.665 | -0.06 | -12.00 | -14.31 |
| Mg2 | -43.794 | +0.07 | -12.21 | -15.53 |
| Mg3 | -43.789 | +0.06 | -12.24 | -16.12 |
| Mg4 | -43.665 | -0.06 | -12.28 | -15.76 |
| Au1 | -97.193 | +0.12 | -2.99 | -7.53 |
| Au2 | -96.962 | -0.12 | -2.68 | -7.25 |
| Au3 | -97.031 | -0.05 | -2.75 | -8.53 |
| Au4 | -97.124 | +0.05 | -2.69 | -9.15 |
| Br1 | -68.885 | +0.26 | +4.83 | +9.58 |
| Br2 | -68.880 | +0.25 | +4.23 | +8.07 |
| Br3 | -69.016 | +0.39 | +3.95 | +6.88 |
| Br4 | -68.908 | +0.28 | +4.30 | +8.14 |
| Br5 | -68.433 | -0.19 | +1.91 | +6.58 |
| Br6 | -68.511 | -0.12 | +2.30 | +7.24 |
| Br7 | -68.543 | -0.08 | +2.42 | +7.20 |
| Br8 | -68.378 | -0.25 | +2.17 | +6.84 |
| Br9 | -68.688 | +0.06 | +9.29 | +10.83 |
| Br10 | -68.715 | +0.09 | +9.44 | +11.16 |
| Br11 | -68.698 | +0.07 | +8.86 | +9.09 |
| Br12 | -68.720 | +0.09 | +9.01 | +9.51 |
| Br13 | -68.476 | -0.15 | +8.13 | +8.80 |
| Br14 | -68.359 | -0.27 | +7.76 | +8.11 |
| Br15 | -68.374 | -0.25 | +8.51 | +11.05 |
| Br16 | -68.438 | -0.19 | +8.42 | +9.93 |

The Madelung potentials are Ewald sums over point charges at the other nuclei. A higher one binds electrons more tightly, but it leaves out the atom's own charge and the shapes of its neighbours, so it need not follow small shifts. Their energy, E = ½ Σ qV, is -3.14 eV per atom with the Bader charges and -5.79 with the nominal ones.

## Thermal expansion and heat capacity of polymorph S2

The phonons here are calculated in the learned interatomic potential that was used for the structure search.

A harmonic crystal doesn't expand. A real one does because its frequencies change with strain, so that straining it can lower the phonons' free energy at the cost of some elastic energy. Two routes are taken. The first expands to first order about the static structure, which gives every direction. The second finds the least of the free energy over several volumes, which also gives the bulk modulus against temperature, but it keeps the static shape of the cell at each volume. Neither includes the change of frequency that the phonons' own amplitudes bring.

### Polymorph S2

The structure (P-1, 56 atoms) was taken from DFT and relaxed again in the learned potential, since phonons need a structure at rest in the forces that are used. Its volume went from 29.726 to 29.458 Å³ per atom, a change of −0.9%, and the furthest that an atom moved within the cell was 0.107 Å. The conventional cell is then a = 6.825, b = 13.944 and c = 18.041 Å, with α = 74.1°, β = 88.2° and γ = 87.5°.

The force constants come from moving each of the 56 atoms of the primitive cell by ±0.02 Å along three axes, in a supercell of 224 atoms whose shortest repeat is 19.1 Å. On a mesh of 12×6×4 wave vectors, which avoids Γ, the frequencies reach 8.85 THz and average 3.36 THz. The lowest is 0.13 THz, so none is imaginary.

The mesh's modes are spread as follows, per atom of the crystal. Each mode is divided among the elements by their shares of its kinetic energy.

| Frequency (THz) | All | Mg | Br | Rb | Au |
| --- | --- | --- | --- | --- | --- |
| 0.00 to 0.29 | 0.0037 | 0.0001 | 0.0019 | 0.0005 | 0.0012 |
| 0.29 to 0.59 | 0.0501 | 0.0010 | 0.0235 | 0.0075 | 0.0182 |
| 0.59 to 0.88 | 0.1448 | 0.0014 | 0.0578 | 0.0232 | 0.0624 |
| 0.88 to 1.18 | 0.2212 | 0.0021 | 0.0847 | 0.0406 | 0.0938 |
| 1.18 to 1.47 | 0.1959 | 0.0032 | 0.0760 | 0.0398 | 0.0770 |
| 1.47 to 1.77 | 0.2220 | 0.0049 | 0.1168 | 0.0562 | 0.0440 |
| 1.77 to 2.06 | 0.2321 | 0.0060 | 0.1321 | 0.0657 | 0.0283 |
| 2.06 to 2.36 | 0.2108 | 0.0068 | 0.1387 | 0.0467 | 0.0186 |
| 2.36 to 2.65 | 0.2199 | 0.0085 | 0.1511 | 0.0474 | 0.0128 |
| 2.65 to 2.95 | 0.2236 | 0.0099 | 0.1582 | 0.0492 | 0.0063 |
| 2.95 to 3.24 | 0.1574 | 0.0090 | 0.1232 | 0.0225 | 0.0027 |
| 3.24 to 3.54 | 0.1616 | 0.0089 | 0.1359 | 0.0146 | 0.0021 |
| 3.54 to 3.83 | 0.0825 | 0.0045 | 0.0673 | 0.0099 | 0.0007 |
| 3.83 to 4.13 | 0.0197 | 0.0014 | 0.0177 | 0.0005 | 0.0001 |
| 4.13 to 4.42 | 0.0955 | 0.0084 | 0.0849 | 0.0019 | 0.0003 |
| 4.42 to 4.72 | 0.0438 | 0.0048 | 0.0378 | 0.0011 | 0.0001 |
| 4.72 to 5.01 | 0.0368 | 0.0168 | 0.0197 | 0.0002 | 0.0000 |
| 5.01 to 5.31 | 0.0207 | 0.0126 | 0.0081 | 0.0000 | 0.0000 |
| 5.31 to 5.60 | 0.0281 | 0.0197 | 0.0083 | 0.0001 | 0.0000 |
| 5.60 to 5.90 | 0.0298 | 0.0201 | 0.0095 | 0.0001 | 0.0001 |
| 5.90 to 6.19 | 0.1193 | 0.0170 | 0.1018 | 0.0002 | 0.0003 |
| 6.19 to 6.49 | 0.0521 | 0.0112 | 0.0407 | 0.0001 | 0.0001 |
| 6.78 to 7.08 | 0.0564 | 0.0462 | 0.0098 | 0.0001 | 0.0003 |
| 7.08 to 7.37 | 0.0656 | 0.0245 | 0.0258 | 0.0001 | 0.0153 |
| 7.37 to 7.67 | 0.1215 | 0.0261 | 0.0573 | 0.0001 | 0.0380 |
| 7.67 to 7.96 | 0.0402 | 0.0251 | 0.0102 | 0.0001 | 0.0048 |
| 7.96 to 8.26 | 0.0410 | 0.0362 | 0.0045 | 0.0001 | 0.0003 |
| 8.26 to 8.55 | 0.0675 | 0.0600 | 0.0070 | 0.0001 | 0.0003 |
| 8.55 to 8.85 | 0.0363 | 0.0322 | 0.0040 | 0.0001 | 0.0001 |

#### Heat capacity and entropy

With x = hν/kT, a mode adds k·x²eˣ/(eˣ − 1)² to the heat capacity, k[x/(eˣ − 1) − ln(1 − e⁻ˣ)] to the entropy, and hν/2 + kT ln(1 − e⁻ˣ) to the free energy. These are averaged over the mesh, and given per atom. The mean square frequency is 16.38 THz², which corresponds to a Debye temperature of (h/k)·√(5⟨ν²⟩/3) = 251 K.

| T (K) | Free energy (meV) | Energy (meV) | Entropy (k) | Cv (k) | Cv (J/(g K)) |
| --- | --- | --- | --- | --- | --- |
| 0 | 20.83 | 20.83 | 0.0000 | 0.0000 | 0.0000 |
| 30 | 20.30 | 21.86 | 0.6029 | 1.0029 | 0.0932 |
| 40 | 19.63 | 22.88 | 0.9405 | 1.3464 | 0.1251 |
| 50 | 18.68 | 24.16 | 1.2710 | 1.6149 | 0.1501 |
| 75 | 15.11 | 28.17 | 2.0209 | 2.0755 | 0.1929 |
| 100 | 10.05 | 32.97 | 2.6597 | 2.3574 | 0.2191 |
| 125 | 3.72 | 38.26 | 3.2064 | 2.5365 | 0.2357 |
| 150 | −3.71 | 43.86 | 3.6800 | 2.6538 | 0.2466 |
| 200 | −21.32 | 55.62 | 4.4643 | 2.7893 | 0.2592 |
| 250 | −41.96 | 67.80 | 5.0950 | 2.8598 | 0.2657 |
| 300 | −65.08 | 80.22 | 5.6203 | 2.9005 | 0.2695 |
| 350 | −90.29 | 92.78 | 6.0695 | 2.9259 | 0.2719 |
| 400 | −117.30 | 105.42 | 6.4614 | 2.9428 | 0.2734 |
| 450 | −145.90 | 118.13 | 6.8087 | 2.9545 | 0.2745 |
| 500 | −175.92 | 130.88 | 7.1204 | 2.9630 | 0.2753 |
| 600 | −239.68 | 156.46 | 7.6617 | 2.9741 | 0.2764 |
| 700 | −307.73 | 182.12 | 8.1208 | 2.9809 | 0.2770 |
| 800 | −379.47 | 207.83 | 8.5191 | 2.9854 | 0.2774 |
| 900 | −454.42 | 233.57 | 8.8709 | 2.9884 | 0.2777 |
| 1000 | −532.25 | 259.33 | 9.1859 | 2.9906 | 0.2779 |

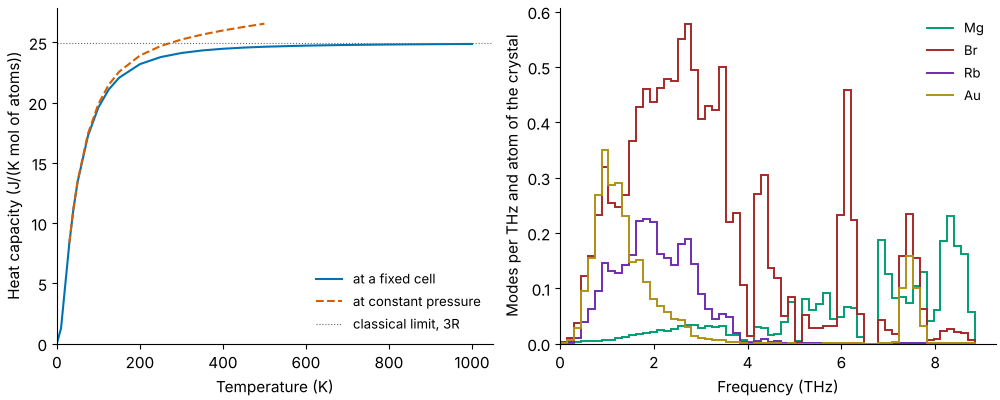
The lattice's heat capacity in S2 (left), and the density of the phonons from which it comes, divided among the elements by their shares of each mode's kinetic energy (right). The curve at constant pressure ends before the strain from warming passes 1.7% in the mean or 3% in one direction.

#### Stiffness

The cell was strained by ±0.6% in each of the six Voigt directions, with shears as engineering strains, and its atoms were relaxed each time. x, y and z are the Cartesian axes in which the conventional cell's unit vectors are a = (1.000, 0.000, 0.000), b = (0.043, 0.999, 0.000), c = (0.032, 0.272, 0.962). Stresses are in GPa, and positive in tension.

| Strain | xx | yy | zz | yz | xz | xy | Energy (meV/atom) | Largest shift (Å) |
| --- | --- | --- | --- | --- | --- | --- | --- | --- |
| +xx | 0.200 | 0.077 | 0.081 | −0.005 | −0.005 | −0.009 | 0.113 | 0.017 |
| −xx | −0.211 | −0.081 | −0.086 | 0.005 | 0.004 | 0.010 | 0.116 | 0.016 |
| +yy | 0.075 | 0.215 | 0.070 | −0.021 | 0.005 | 0.000 | 0.122 | 0.024 |
| −yy | −0.081 | −0.228 | −0.074 | 0.022 | −0.005 | −0.001 | 0.124 | 0.025 |
| +zz | 0.081 | 0.069 | 0.183 | 0.002 | 0.004 | −0.001 | 0.104 | 0.031 |
| −zz | −0.086 | −0.074 | −0.199 | −0.003 | −0.004 | 0.001 | 0.110 | 0.029 |
| +yz | −0.005 | −0.023 | 0.001 | 0.057 | 0.000 | −0.003 | 0.033 | 0.013 |
| −yz | 0.004 | 0.022 | −0.004 | −0.056 | 0.000 | 0.003 | 0.033 | 0.015 |
| +xz | −0.005 | 0.005 | 0.003 | 0.000 | 0.055 | −0.009 | 0.030 | 0.016 |
| −xz | 0.003 | −0.005 | −0.004 | 0.000 | −0.054 | 0.009 | 0.032 | 0.017 |
| +xy | −0.010 | 0.001 | −0.002 | −0.003 | −0.009 | 0.043 | 0.023 | 0.019 |
| −xy | 0.008 | −0.001 | 0.001 | 0.003 | 0.009 | −0.042 | 0.025 | 0.019 |

Each column of the stiffness is the difference between two such stresses over 0.012. So C₁₁ = (0.200 − (−0.211))/0.012 = 34.2 GPa. Making the matrix symmetric and giving it the relaxed structure's symmetry changes no entry by more than 0.1 GPa.

| C (GPa) | xx | yy | zz | yz | xz | xy |
| --- | --- | --- | --- | --- | --- | --- |
| xx | 34.2 | 13.1 | 13.9 | −0.8 | −0.7 | −1.5 |
| yy | 13.1 | 36.9 | 11.9 | −3.7 | 0.8 | 0.1 |
| zz | 13.9 | 11.9 | 31.9 | 0.4 | 0.6 | −0.2 |
| yz | −0.8 | −3.7 | 0.4 | 9.3 | 0.0 | −0.5 |
| xz | −0.7 | 0.8 | 0.6 | 0.0 | 9.1 | −1.5 |
| xy | −1.5 | 0.1 | −0.2 | −0.5 | −1.5 | 7.1 |

Its least eigenvalue is 6.0 GPa, so it resists every strain. Its inverse is the compliance S, and one over the sum of S's upper left nine entries is the static bulk modulus under even pressure, 19.8 GPa.

#### Grüneisen parameters

The force constants were calculated again in each of the twelve strained cells. A mode with eigenvector e and angular frequency ω then has γᵢ = −⟨e|∂D/∂εᵢ|e⟩/(2ω²) = −∂ln ω/∂εᵢ, where D is the dynamical matrix, and its volume parameter is the mean of γ along x, y and z. The optical modes at Γ are these. Modes within 0.005 THz share their mean. No separate long-range electric term is added to the phonons, so the splitting of longitudinal from transverse optical modes is missing at Γ and rough near it.

| Mode | THz | Mostly | γ xx | γ yy | γ zz | γ volume |
| --- | --- | --- | --- | --- | --- | --- |
| 4 | 0.48 | Br 55% | 3.98 | 1.57 | −1.55 | 1.33 |
| 5 | 0.56 | Br 48% | 2.64 | 3.03 | 1.35 | 2.34 |
| 6 | 0.65 | Br 45% | 2.83 | 2.29 | 0.81 | 1.98 |
| 7 | 0.66 | Br 48% | 1.74 | 3.06 | 0.21 | 1.67 |
| 8 | 0.74 | Au 40% | 2.92 | 2.52 | 1.64 | 2.36 |
| 9 | 0.77 | Au 46% | 3.75 | 3.16 | 2.37 | 3.09 |
| 10 | 0.77 | Rb 36% | 3.75 | 3.16 | 2.37 | 3.09 |
| 11 | 0.84 | Br 55% | 1.59 | 2.69 | 1.77 | 2.02 |
| 12 | 0.87 | Au 49% | 2.10 | 3.25 | 1.99 | 2.45 |
| 13 | 0.88 | Br 48% | 1.48 | 2.43 | 1.92 | 1.94 |
| 14 | 0.88 | Br 45% | 1.48 | 2.43 | 1.92 | 1.94 |
| 15 | 0.95 | Au 39% | 2.26 | 3.22 | 0.72 | 2.07 |
| 16 | 0.96 | Au 46% | 1.87 | 1.31 | 2.08 | 1.75 |
| 17 | 1.00 | Au 49% | 1.52 | 1.76 | 1.96 | 1.75 |
| 18 | 1.01 | Au 37% | 2.69 | 2.20 | 1.30 | 2.06 |
| 19 | 1.02 | Au 46% | 2.15 | 2.25 | 1.21 | 1.87 |
| 20 | 1.05 | Br 48% | 1.82 | 1.67 | 2.28 | 1.92 |
| 21 | 1.09 | Au 43% | 2.07 | 2.72 | 2.07 | 2.28 |
| 22 | 1.10 | Br 45% | 2.07 | 2.72 | 2.07 | 2.28 |
| 23 | 1.12 | Au 63% | 1.61 | 1.24 | 1.51 | 1.45 |
| 24 | 1.15 | Au 54% | 1.78 | 2.43 | 3.51 | 2.57 |
| 25 | 1.16 | Br 57% | 1.31 | 2.52 | 2.78 | 2.20 |
| 26 | 1.22 | Au 60% | 1.21 | 3.57 | 4.20 | 2.99 |
| 27 | 1.23 | Br 48% | 1.66 | 2.52 | 2.78 | 2.32 |
| 28 | 1.28 | Br 47% | 1.20 | 1.64 | 1.64 | 1.49 |
| 29 | 1.28 | Au 53% | 1.59 | 1.43 | 1.82 | 1.61 |
| 30 | 1.33 | Au 37% | 2.41 | 1.90 | 1.54 | 1.95 |
| 31 | 1.34 | Au 44% | 1.69 | 1.38 | 2.00 | 1.69 |
| 32 | 1.35 | Br 59% | 2.45 | 2.03 | 2.63 | 2.37 |
| 33 | 1.38 | Br 41% | 0.60 | 2.57 | 2.50 | 1.89 |
| 34 | 1.43 | Br 46% | 1.74 | 2.22 | 2.08 | 2.01 |
| 35 | 1.44 | Au 53% | 1.74 | 2.22 | 2.08 | 2.01 |
| 36 | 1.47 | Br 47% | 1.96 | 1.94 | 1.74 | 1.88 |
| 37 | 1.52 | Br 60% | 2.03 | 1.97 | 1.89 | 1.97 |
| 38 | 1.53 | Br 52% | 1.84 | 1.57 | 2.35 | 1.92 |
| 39 | 1.57 | Br 46% | 1.94 | 1.84 | 2.04 | 1.94 |
| 40 | 1.57 | Br 41% | 1.94 | 1.84 | 2.04 | 1.94 |
| 41 | 1.61 | Br 45% | 1.72 | 2.15 | 1.70 | 1.86 |
| 42 | 1.62 | Br 55% | 2.35 | 2.51 | 1.17 | 2.01 |
| 43 | 1.65 | Br 51% | 1.31 | 2.58 | 1.24 | 1.71 |
| 44 | 1.67 | Br 56% | 1.78 | 2.01 | 1.64 | 1.81 |
| 45 | 1.69 | Rb 41% | 1.37 | 2.89 | 1.12 | 1.79 |
| 46 | 1.72 | Br 51% | 1.95 | 2.41 | 1.59 | 1.98 |
| 47 | 1.74 | Br 45% | 1.68 | 2.28 | 2.38 | 2.11 |
| 48 | 1.75 | Br 52% | 1.77 | 1.58 | 1.83 | 1.73 |
| 49 | 1.82 | Br 77% | 1.83 | 2.28 | 1.81 | 1.97 |
| 50 | 1.82 | Br 57% | 1.83 | 2.28 | 1.81 | 1.97 |
| 51 | 1.82 | Br 61% | 1.83 | 2.28 | 1.81 | 1.97 |
| 52 | 1.87 | Br 46% | 1.47 | 3.65 | 1.31 | 2.14 |
| 53 | 1.89 | Br 49% | 1.42 | 2.55 | 1.95 | 1.97 |
| 54 | 1.93 | Br 54% | 2.27 | 2.32 | 1.58 | 2.06 |
| 55 | 1.93 | Br 44% | 2.27 | 2.32 | 1.58 | 2.06 |
| 56 | 1.97 | Br 57% | 1.52 | 1.81 | 2.05 | 1.79 |
| 57 | 1.98 | Br 71% | 1.05 | 1.23 | 2.08 | 1.46 |
| 58 | 2.02 | Br 66% | 0.90 | 1.45 | 2.19 | 1.51 |
| 59 | 2.04 | Rb 50% | 2.04 | 2.68 | 1.95 | 2.23 |
| 60 | 2.04 | Br 51% | 2.04 | 2.68 | 1.95 | 2.23 |
| 61 | 2.09 | Br 55% | 1.84 | 2.00 | 1.58 | 1.80 |
| 62 | 2.12 | Br 70% | 1.00 | 1.34 | 1.67 | 1.33 |
| 63 | 2.13 | Br 69% | 1.48 | 1.36 | 1.44 | 1.43 |
| 64 | 2.18 | Br 67% | 1.51 | 2.66 | 2.31 | 2.16 |
| 65 | 2.19 | Br 80% | 0.91 | 0.93 | 2.10 | 1.32 |
| 66 | 2.22 | Br 70% | 1.34 | 2.15 | 2.05 | 1.85 |
| 67 | 2.25 | Br 70% | 1.61 | 2.26 | 1.85 | 1.91 |
| 68 | 2.31 | Br 49% | 1.40 | 2.20 | 1.42 | 1.67 |
| 69 | 2.31 | Br 60% | 1.40 | 2.20 | 1.42 | 1.67 |
| 70 | 2.33 | Br 76% | 1.70 | 1.92 | 1.96 | 1.86 |
| 71 | 2.34 | Br 57% | 1.38 | 1.67 | 1.75 | 1.60 |
| 72 | 2.38 | Br 61% | 1.52 | 1.88 | 2.04 | 1.81 |
| 73 | 2.38 | Br 73% | 1.76 | 1.85 | 0.91 | 1.51 |
| 74 | 2.41 | Br 77% | 1.38 | 2.01 | 1.69 | 1.69 |
| 75 | 2.42 | Br 73% | 1.32 | 2.03 | 1.66 | 1.67 |
| 76 | 2.47 | Br 62% | 1.52 | 1.62 | 1.27 | 1.47 |
| 77 | 2.48 | Br 74% | 1.62 | 1.18 | 2.39 | 1.73 |
| 78 | 2.50 | Br 74% | 1.06 | 0.92 | 2.23 | 1.41 |
| 79 | 2.52 | Br 73% | 1.28 | 1.61 | 1.21 | 1.36 |
| 80 | 2.54 | Br 69% | 1.29 | 1.12 | 1.44 | 1.29 |
| 81 | 2.59 | Br 79% | 1.55 | 1.89 | 1.89 | 1.78 |
| 82 | 2.61 | Br 81% | 0.93 | 1.07 | 1.82 | 1.28 |
| 83 | 2.64 | Br 53% | 1.61 | 0.80 | 2.67 | 1.69 |
| 84 | 2.66 | Br 51% | 1.46 | 1.00 | 2.60 | 1.69 |
| 85 | 2.69 | Br 62% | 1.28 | 1.36 | 1.82 | 1.49 |
| 86 | 2.69 | Br 61% | 1.28 | 1.36 | 1.82 | 1.49 |
| 87 | 2.73 | Br 73% | 1.44 | 1.86 | 1.40 | 1.57 |
| 88 | 2.73 | Br 61% | 1.44 | 1.86 | 1.40 | 1.57 |
| 89 | 2.77 | Br 67% | 1.45 | 0.94 | 1.70 | 1.36 |
| 90 | 2.77 | Br 86% | 1.60 | 1.22 | 2.41 | 1.75 |
| 91 | 2.79 | Br 72% | 1.50 | 1.99 | 1.55 | 1.68 |
| 92 | 2.80 | Br 74% | 1.51 | 0.87 | 2.13 | 1.50 |
| 93 | 2.86 | Br 79% | 0.83 | 1.30 | 2.14 | 1.43 |
| 94 | 2.88 | Br 64% | 1.12 | 1.44 | 1.44 | 1.33 |
| 95 | 2.90 | Br 77% | 1.59 | 1.43 | 1.56 | 1.53 |
| 96 | 2.93 | Br 65% | 1.10 | 1.43 | 1.10 | 1.21 |
| 97 | 2.98 | Br 65% | 1.77 | 1.55 | 2.46 | 1.93 |
| 98 | 2.98 | Br 84% | 1.77 | 1.55 | 2.46 | 1.93 |
| 99 | 3.02 | Br 73% | 1.59 | 1.67 | 2.02 | 1.76 |
| 100 | 3.06 | Br 85% | 0.94 | 0.60 | 1.20 | 0.91 |
| 101 | 3.11 | Br 75% | 1.45 | 1.49 | 2.17 | 1.70 |
| 102 | 3.13 | Br 78% | 1.36 | 0.84 | 1.11 | 1.10 |
| 103 | 3.19 | Br 89% | 1.60 | 1.15 | 1.29 | 1.35 |
| 104 | 3.20 | Br 84% | 1.60 | 1.15 | 1.29 | 1.35 |
| 105 | 3.23 | Br 86% | 1.36 | 0.93 | 1.85 | 1.38 |
| 106 | 3.24 | Br 81% | 1.35 | 1.17 | 1.36 | 1.29 |
| 107 | 3.27 | Br 84% | 1.26 | 1.16 | 1.30 | 1.24 |
| 108 | 3.29 | Br 79% | 1.24 | 0.62 | 1.17 | 1.01 |
| 109 | 3.35 | Br 78% | 2.10 | 1.26 | 1.02 | 1.46 |
| 110 | 3.41 | Br 90% | 1.46 | 0.82 | 0.83 | 1.04 |
| 111 | 3.42 | Br 84% | 1.54 | 0.99 | 1.25 | 1.26 |
| 112 | 3.43 | Br 81% | 1.35 | 1.24 | 1.86 | 1.48 |
| 113 | 3.44 | Br 82% | 1.03 | 0.94 | 1.16 | 1.04 |
| 114 | 3.52 | Br 93% | 2.21 | 1.22 | 0.73 | 1.39 |
| 115 | 3.53 | Br 74% | 1.27 | 1.32 | 1.37 | 1.32 |
| 116 | 3.57 | Br 93% | 1.83 | 1.08 | 0.69 | 1.20 |
| 117 | 3.67 | Br 64% | 1.92 | 2.54 | 0.78 | 1.75 |
| 118 | 3.78 | Br 80% | 0.26 | 0.97 | 0.93 | 0.72 |
| 119 | 3.91 | Br 92% | 1.11 | 0.61 | 1.02 | 0.91 |
| 120 | 3.93 | Br 94% | 0.96 | 0.52 | 0.83 | 0.77 |
| 121 | 4.14 | Br 94% | 1.23 | 0.71 | 0.98 | 0.97 |
| 122 | 4.21 | Br 91% | 0.50 | 0.83 | 0.53 | 0.62 |
| 123 | 4.22 | Br 91% | 0.79 | 0.94 | 0.78 | 0.84 |
| 124 | 4.35 | Br 95% | 1.20 | 0.93 | 0.84 | 0.99 |
| 125 | 4.35 | Br 89% | 1.20 | 0.93 | 0.84 | 0.99 |
| 126 | 4.41 | Br 80% | 1.40 | 1.13 | 1.22 | 1.25 |
| 127 | 4.43 | Br 88% | 1.32 | 0.66 | 1.38 | 1.12 |
| 128 | 4.73 | Br 88% | 0.92 | 1.02 | 1.69 | 1.21 |
| 129 | 4.86 | Mg 58% | 1.40 | 1.67 | 4.52 | 2.53 |
| 130 | 4.86 | Br 59% | 1.40 | 1.67 | 4.52 | 2.53 |
| 131 | 5.20 | Mg 62% | 2.09 | 1.57 | 4.55 | 2.74 |
| 132 | 5.24 | Mg 69% | 1.98 | 1.31 | 3.70 | 2.33 |
| 133 | 5.72 | Mg 73% | 2.84 | 0.84 | 2.48 | 2.05 |
| 134 | 5.89 | Br 91% | 0.36 | 0.23 | 0.34 | 0.31 |
| 135 | 5.93 | Br 97% | 0.26 | 0.18 | 0.11 | 0.18 |
| 136 | 6.03 | Mg 66% | 1.67 | 0.97 | 2.41 | 1.68 |
| 137 | 6.10 | Br 61% | 0.95 | 0.75 | 1.16 | 0.95 |
| 138 | 6.11 | Br 91% | 0.38 | 0.77 | 0.12 | 0.42 |
| 139 | 6.14 | Br 96% | 0.23 | 0.38 | 0.12 | 0.24 |
| 140 | 6.15 | Br 94% | 0.24 | 0.25 | 0.26 | 0.25 |
| 141 | 6.18 | Mg 51% | 1.13 | 0.79 | 1.42 | 1.11 |
| 142 | 6.29 | Mg 64% | 1.84 | 1.16 | 1.97 | 1.65 |
| 143 | 6.32 | Br 95% | 0.15 | 1.04 | 0.05 | 0.41 |
| 144 | 6.37 | Br 96% | 0.23 | 1.07 | 0.07 | 0.46 |
| 145 | 6.83 | Mg 80% | 1.91 | 0.94 | −0.09 | 0.92 |
| 146 | 6.90 | Mg 79% | 2.48 | 0.63 | 0.05 | 1.05 |
| 147 | 7.00 | Mg 85% | 2.20 | 0.71 | 0.37 | 1.09 |
| 148 | 7.03 | Mg 83% | 1.48 | 0.85 | 0.21 | 0.85 |
| 149 | 7.27 | Br 56% | 0.28 | 0.20 | −0.01 | 0.15 |
| 150 | 7.28 | Br 54% | 0.32 | 0.19 | 0.01 | 0.17 |
| 151 | 7.33 | Mg 85% | 1.29 | 0.82 | 0.73 | 0.95 |
| 152 | 7.36 | Mg 41% | 0.81 | 0.54 | 0.15 | 0.50 |
| 153 | 7.44 | Br 47% | 0.48 | 0.49 | 0.18 | 0.38 |
| 154 | 7.47 | Br 54% | 0.32 | 0.59 | 0.00 | 0.30 |
| 155 | 7.49 | Br 55% | 0.25 | 0.29 | 0.14 | 0.23 |
| 156 | 7.50 | Mg 52% | 0.49 | 0.78 | 0.16 | 0.47 |
| 157 | 7.57 | Mg 52% | 0.95 | 0.60 | 0.34 | 0.63 |
| 158 | 7.61 | Br 43% | 0.47 | 0.69 | 0.08 | 0.41 |
| 159 | 7.65 | Br 54% | 0.11 | 0.94 | −0.01 | 0.35 |
| 160 | 7.69 | Mg 43% | 0.95 | 0.53 | 0.27 | 0.58 |
| 161 | 8.04 | Mg 88% | 0.83 | 0.78 | 0.02 | 0.54 |
| 162 | 8.18 | Mg 90% | 1.46 | 0.77 | 0.05 | 0.76 |
| 163 | 8.23 | Mg 91% | 0.72 | 0.63 | 0.14 | 0.50 |
| 164 | 8.30 | Mg 88% | 0.94 | 0.46 | 0.15 | 0.52 |
| 165 | 8.45 | Mg 90% | 0.80 | 0.58 | 0.25 | 0.54 |
| 166 | 8.52 | Mg 85% | 0.51 | 0.65 | 0.18 | 0.45 |
| 167 | 8.59 | Mg 89% | 0.67 | 0.66 | 0.34 | 0.56 |
| 168 | 8.60 | Mg 87% | 0.37 | 0.36 | 0.16 | 0.30 |

Over the whole mesh, with the branches numbered by frequency at each wave vector:

| Branch | Range (THz) | Mean γ | Its standard deviation | Heat capacity at 300 K (k) | Mostly |
| --- | --- | --- | --- | --- | --- |
| 1 | 0.13 to 0.56 | 2.50 | 0.44 | 1.000 | Br 47% |
| 2 | 0.14 to 0.64 | 2.00 | 0.55 | 0.999 | Br 45% |
| 3 | 0.23 to 0.69 | 2.33 | 0.66 | 0.999 | Br 44% |
| 4 | 0.41 to 0.73 | 1.97 | 0.38 | 0.999 | Br 43% |
| 5 | 0.50 to 0.76 | 2.09 | 0.43 | 0.999 | Br 43% |
| 6 | 0.59 to 0.80 | 2.01 | 0.35 | 0.999 | Au 43% |
| 7 | 0.64 to 0.82 | 2.15 | 0.31 | 0.999 | Au 42% |
| 8 | 0.68 to 0.85 | 2.17 | 0.37 | 0.999 | Au 44% |
| 9 | 0.71 to 0.86 | 2.20 | 0.38 | 0.999 | Au 45% |
| 10 | 0.76 to 0.91 | 2.24 | 0.31 | 0.999 | Au 44% |
| 11 | 0.79 to 0.91 | 2.24 | 0.25 | 0.998 | Au 44% |
| 12 | 0.82 to 0.94 | 2.16 | 0.25 | 0.998 | Au 43% |
| 13 | 0.87 to 0.95 | 2.12 | 0.24 | 0.998 | Br 42% |
| 14 | 0.89 to 0.97 | 2.07 | 0.26 | 0.998 | Au 42% |
| 15 | 0.92 to 0.99 | 2.05 | 0.31 | 0.998 | Au 44% |
| 16 | 0.94 to 1.02 | 2.11 | 0.28 | 0.998 | Au 42% |
| 17 | 0.96 to 1.03 | 2.21 | 0.28 | 0.998 | Au 44% |
| 18 | 0.98 to 1.05 | 2.22 | 0.26 | 0.998 | Au 43% |
| 19 | 1.00 to 1.08 | 2.17 | 0.28 | 0.998 | Au 42% |
| 20 | 1.04 to 1.11 | 2.19 | 0.28 | 0.998 | Au 40% |
| 21 | 1.05 to 1.15 | 2.28 | 0.25 | 0.997 | Au 39% |
| 22 | 1.08 to 1.17 | 2.26 | 0.26 | 0.997 | Au 43% |
| 23 | 1.10 to 1.19 | 2.10 | 0.27 | 0.997 | Au 44% |
| 24 | 1.13 to 1.22 | 2.06 | 0.33 | 0.997 | Au 45% |
| 25 | 1.16 to 1.25 | 2.00 | 0.34 | 0.997 | Au 41% |
| 26 | 1.18 to 1.27 | 2.03 | 0.29 | 0.997 | Au 44% |
| 27 | 1.21 to 1.30 | 2.04 | 0.29 | 0.997 | Au 47% |
| 28 | 1.25 to 1.34 | 1.98 | 0.24 | 0.996 | Au 42% |
| 29 | 1.28 to 1.36 | 2.02 | 0.27 | 0.996 | Au 45% |
| 30 | 1.30 to 1.38 | 1.89 | 0.24 | 0.996 | Au 41% |
| 31 | 1.32 to 1.40 | 1.80 | 0.22 | 0.996 | Br 39% |
| 32 | 1.34 to 1.44 | 1.77 | 0.25 | 0.996 | Br 42% |
| 33 | 1.37 to 1.49 | 1.84 | 0.24 | 0.996 | Br 46% |
| 34 | 1.39 to 1.51 | 1.87 | 0.24 | 0.996 | Br 47% |
| 35 | 1.42 to 1.54 | 1.88 | 0.24 | 0.995 | Br 53% |
| 36 | 1.44 to 1.57 | 1.90 | 0.21 | 0.995 | Br 55% |
| 37 | 1.47 to 1.59 | 1.90 | 0.19 | 0.995 | Br 53% |
| 38 | 1.50 to 1.61 | 1.79 | 0.21 | 0.995 | Br 50% |
| 39 | 1.53 to 1.63 | 1.87 | 0.17 | 0.995 | Br 52% |
| 40 | 1.56 to 1.66 | 1.86 | 0.15 | 0.995 | Br 51% |
| 41 | 1.57 to 1.67 | 1.97 | 0.17 | 0.994 | Br 52% |
| 42 | 1.61 to 1.69 | 1.93 | 0.24 | 0.994 | Br 53% |
| 43 | 1.63 to 1.72 | 1.86 | 0.19 | 0.994 | Br 52% |
| 44 | 1.65 to 1.74 | 1.82 | 0.21 | 0.994 | Br 51% |
| 45 | 1.67 to 1.76 | 1.81 | 0.19 | 0.994 | Br 51% |
| 46 | 1.69 to 1.78 | 1.82 | 0.18 | 0.994 | Br 52% |
| 47 | 1.70 to 1.80 | 1.78 | 0.16 | 0.993 | Br 56% |
| 48 | 1.74 to 1.82 | 1.85 | 0.18 | 0.993 | Br 56% |
| 49 | 1.75 to 1.85 | 1.80 | 0.20 | 0.993 | Br 57% |
| 50 | 1.78 to 1.86 | 1.83 | 0.23 | 0.993 | Br 55% |
| 51 | 1.82 to 1.88 | 1.84 | 0.18 | 0.993 | Br 57% |
| 52 | 1.83 to 1.89 | 1.88 | 0.21 | 0.993 | Br 55% |
| 53 | 1.87 to 1.92 | 1.86 | 0.21 | 0.992 | Br 56% |
| 54 | 1.88 to 1.95 | 1.88 | 0.16 | 0.992 | Br 56% |
| 55 | 1.90 to 1.97 | 1.91 | 0.22 | 0.992 | Br 55% |
| 56 | 1.92 to 1.98 | 1.81 | 0.16 | 0.992 | Br 56% |
| 57 | 1.94 to 2.01 | 1.81 | 0.17 | 0.992 | Br 58% |
| 58 | 1.98 to 2.03 | 1.76 | 0.18 | 0.991 | Br 58% |
| 59 | 2.00 to 2.05 | 1.82 | 0.19 | 0.991 | Br 58% |
| 60 | 2.02 to 2.08 | 1.75 | 0.20 | 0.991 | Br 62% |
| 61 | 2.05 to 2.11 | 1.73 | 0.19 | 0.991 | Br 63% |
| 62 | 2.07 to 2.13 | 1.66 | 0.20 | 0.991 | Br 63% |
| 63 | 2.10 to 2.18 | 1.59 | 0.22 | 0.990 | Br 65% |
| 64 | 2.12 to 2.20 | 1.58 | 0.20 | 0.990 | Br 64% |
| 65 | 2.13 to 2.22 | 1.52 | 0.18 | 0.990 | Br 67% |
| 66 | 2.17 to 2.24 | 1.54 | 0.22 | 0.990 | Br 67% |
| 67 | 2.19 to 2.27 | 1.53 | 0.17 | 0.989 | Br 68% |
| 68 | 2.22 to 2.30 | 1.56 | 0.20 | 0.989 | Br 68% |
| 69 | 2.24 to 2.32 | 1.55 | 0.21 | 0.989 | Br 67% |
| 70 | 2.27 to 2.34 | 1.50 | 0.19 | 0.989 | Br 67% |
| 71 | 2.29 to 2.37 | 1.51 | 0.20 | 0.989 | Br 66% |
| 72 | 2.30 to 2.39 | 1.50 | 0.18 | 0.988 | Br 68% |
| 73 | 2.32 to 2.42 | 1.47 | 0.17 | 0.988 | Br 68% |
| 74 | 2.39 to 2.44 | 1.51 | 0.15 | 0.988 | Br 71% |
| 75 | 2.41 to 2.47 | 1.52 | 0.15 | 0.987 | Br 70% |
| 76 | 2.43 to 2.50 | 1.61 | 0.18 | 0.987 | Br 67% |
| 77 | 2.46 to 2.52 | 1.62 | 0.23 | 0.987 | Br 68% |
| 78 | 2.48 to 2.54 | 1.63 | 0.22 | 0.987 | Br 68% |
| 79 | 2.50 to 2.56 | 1.63 | 0.22 | 0.986 | Br 69% |
| 80 | 2.53 to 2.59 | 1.61 | 0.20 | 0.986 | Br 70% |
| 81 | 2.55 to 2.62 | 1.58 | 0.17 | 0.986 | Br 68% |
| 82 | 2.57 to 2.64 | 1.61 | 0.16 | 0.986 | Br 69% |
| 83 | 2.58 to 2.65 | 1.60 | 0.18 | 0.985 | Br 67% |
| 84 | 2.60 to 2.67 | 1.62 | 0.17 | 0.985 | Br 67% |
| 85 | 2.62 to 2.69 | 1.59 | 0.15 | 0.985 | Br 68% |
| 86 | 2.63 to 2.71 | 1.63 | 0.15 | 0.985 | Br 68% |
| 87 | 2.66 to 2.73 | 1.68 | 0.15 | 0.985 | Br 68% |
| 88 | 2.67 to 2.74 | 1.65 | 0.17 | 0.984 | Br 69% |
| 89 | 2.69 to 2.77 | 1.68 | 0.15 | 0.984 | Br 71% |
| 90 | 2.73 to 2.81 | 1.65 | 0.18 | 0.984 | Br 72% |
| 91 | 2.76 to 2.83 | 1.59 | 0.16 | 0.984 | Br 73% |
| 92 | 2.77 to 2.85 | 1.62 | 0.17 | 0.983 | Br 72% |
| 93 | 2.79 to 2.88 | 1.64 | 0.16 | 0.983 | Br 74% |
| 94 | 2.82 to 2.91 | 1.61 | 0.19 | 0.983 | Br 73% |
| 95 | 2.85 to 2.93 | 1.58 | 0.16 | 0.982 | Br 73% |
| 96 | 2.87 to 2.97 | 1.62 | 0.16 | 0.982 | Br 72% |
| 97 | 2.89 to 3.00 | 1.65 | 0.15 | 0.982 | Br 70% |
| 98 | 2.91 to 3.02 | 1.61 | 0.18 | 0.981 | Br 73% |
| 99 | 2.93 to 3.06 | 1.53 | 0.20 | 0.981 | Br 75% |
| 100 | 2.96 to 3.09 | 1.38 | 0.25 | 0.981 | Br 77% |
| 101 | 3.00 to 3.13 | 1.40 | 0.15 | 0.980 | Br 80% |
| 102 | 3.05 to 3.17 | 1.40 | 0.19 | 0.980 | Br 80% |
| 103 | 3.07 to 3.20 | 1.40 | 0.23 | 0.979 | Br 79% |
| 104 | 3.13 to 3.22 | 1.44 | 0.20 | 0.979 | Br 82% |
| 105 | 3.16 to 3.25 | 1.38 | 0.17 | 0.978 | Br 82% |
| 106 | 3.21 to 3.29 | 1.28 | 0.14 | 0.978 | Br 83% |
| 107 | 3.25 to 3.33 | 1.22 | 0.11 | 0.977 | Br 83% |
| 108 | 3.28 to 3.38 | 1.18 | 0.14 | 0.977 | Br 84% |
| 109 | 3.31 to 3.40 | 1.16 | 0.14 | 0.976 | Br 84% |
| 110 | 3.36 to 3.42 | 1.12 | 0.13 | 0.976 | Br 85% |
| 111 | 3.39 to 3.45 | 1.21 | 0.15 | 0.976 | Br 84% |
| 112 | 3.41 to 3.48 | 1.14 | 0.14 | 0.975 | Br 85% |
| 113 | 3.45 to 3.50 | 1.18 | 0.15 | 0.975 | Br 85% |
| 114 | 3.48 to 3.54 | 1.18 | 0.14 | 0.974 | Br 85% |
| 115 | 3.50 to 3.58 | 1.30 | 0.11 | 0.974 | Br 82% |
| 116 | 3.56 to 3.66 | 1.15 | 0.17 | 0.973 | Br 84% |
| 117 | 3.65 to 3.71 | 1.61 | 0.21 | 0.972 | Br 65% |
| 118 | 3.71 to 3.80 | 0.98 | 0.18 | 0.970 | Br 87% |
| 119 | 3.77 to 3.91 | 0.93 | 0.09 | 0.969 | Br 90% |
| 120 | 3.80 to 3.93 | 0.91 | 0.15 | 0.969 | Br 91% |
| 121 | 4.10 to 4.20 | 1.06 | 0.14 | 0.964 | Br 87% |
| 122 | 4.18 to 4.30 | 0.95 | 0.21 | 0.963 | Br 87% |
| 123 | 4.21 to 4.32 | 0.95 | 0.09 | 0.962 | Br 91% |
| 124 | 4.26 to 4.35 | 1.03 | 0.09 | 0.961 | Br 89% |
| 125 | 4.32 to 4.44 | 1.04 | 0.12 | 0.960 | Br 89% |
| 126 | 4.38 to 4.46 | 1.07 | 0.13 | 0.959 | Br 89% |
| 127 | 4.43 to 4.61 | 1.14 | 0.08 | 0.957 | Br 87% |
| 128 | 4.61 to 4.73 | 1.25 | 0.12 | 0.955 | Br 84% |
| 129 | 4.82 to 4.94 | 2.53 | 0.12 | 0.951 | Br 53% |
| 130 | 4.86 to 5.01 | 2.40 | 0.10 | 0.949 | Br 52% |
| 131 | 5.14 to 5.37 | 2.71 | 0.14 | 0.944 | Mg 61% |
| 132 | 5.20 to 5.50 | 2.39 | 0.19 | 0.941 | Mg 67% |
| 133 | 5.46 to 5.71 | 2.09 | 0.13 | 0.936 | Mg 72% |
| 134 | 5.57 to 5.89 | 1.90 | 0.42 | 0.934 | Mg 68% |
| 135 | 5.78 to 5.93 | 0.79 | 0.70 | 0.929 | Br 71% |
| 136 | 5.88 to 6.02 | 0.47 | 0.42 | 0.928 | Br 85% |
| 137 | 5.95 to 6.13 | 0.72 | 0.43 | 0.926 | Br 74% |
| 138 | 5.96 to 6.14 | 0.73 | 0.52 | 0.925 | Br 74% |
| 139 | 6.12 to 6.15 | 0.27 | 0.11 | 0.923 | Br 94% |
| 140 | 6.13 to 6.17 | 0.35 | 0.13 | 0.923 | Br 93% |
| 141 | 6.14 to 6.26 | 0.74 | 0.48 | 0.922 | Br 73% |
| 142 | 6.16 to 6.32 | 0.78 | 0.45 | 0.921 | Br 69% |
| 143 | 6.30 to 6.36 | 0.51 | 0.17 | 0.919 | Br 90% |
| 144 | 6.32 to 6.38 | 0.54 | 0.25 | 0.918 | Br 90% |
| 145 | 6.79 to 6.88 | 0.92 | 0.03 | 0.906 | Mg 81% |
| 146 | 6.85 to 6.97 | 0.93 | 0.05 | 0.904 | Mg 82% |
| 147 | 6.93 to 7.12 | 0.91 | 0.08 | 0.902 | Mg 83% |
| 148 | 7.00 to 7.26 | 0.86 | 0.14 | 0.898 | Mg 78% |
| 149 | 7.15 to 7.29 | 0.29 | 0.22 | 0.895 | Br 48% |
| 150 | 7.24 to 7.30 | 0.22 | 0.19 | 0.894 | Br 51% |
| 151 | 7.27 to 7.42 | 0.43 | 0.16 | 0.892 | Br 39% |
| 152 | 7.29 to 7.44 | 0.34 | 0.17 | 0.891 | Br 45% |
| 153 | 7.41 to 7.49 | 0.29 | 0.08 | 0.890 | Br 51% |
| 154 | 7.46 to 7.50 | 0.27 | 0.04 | 0.889 | Br 55% |
| 155 | 7.48 to 7.56 | 0.34 | 0.07 | 0.888 | Br 46% |
| 156 | 7.50 to 7.62 | 0.38 | 0.06 | 0.886 | Br 44% |
| 157 | 7.54 to 7.69 | 0.43 | 0.07 | 0.885 | Br 43% |
| 158 | 7.61 to 7.72 | 0.43 | 0.09 | 0.883 | Br 38% |
| 159 | 7.64 to 7.79 | 0.53 | 0.09 | 0.882 | Mg 58% |
| 160 | 7.69 to 7.99 | 0.64 | 0.11 | 0.878 | Mg 72% |
| 161 | 8.03 to 8.26 | 0.67 | 0.09 | 0.870 | Mg 87% |
| 162 | 8.18 to 8.29 | 0.63 | 0.08 | 0.868 | Mg 89% |
| 163 | 8.22 to 8.37 | 0.64 | 0.07 | 0.866 | Mg 89% |
| 164 | 8.27 to 8.41 | 0.57 | 0.05 | 0.864 | Mg 89% |
| 165 | 8.38 to 8.49 | 0.51 | 0.06 | 0.861 | Mg 89% |
| 166 | 8.43 to 8.58 | 0.50 | 0.06 | 0.859 | Mg 89% |
| 167 | 8.51 to 8.67 | 0.52 | 0.04 | 0.856 | Mg 88% |
| 168 | 8.63 to 8.85 | 0.49 | 0.06 | 0.853 | Mg 89% |

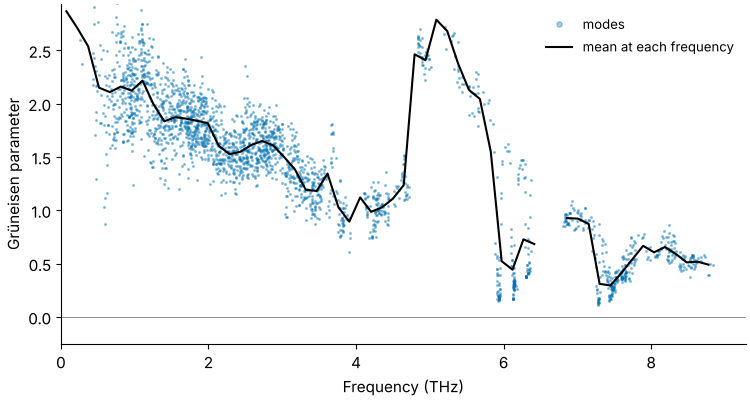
The volume Grüneisen parameters of 2,500 modes of S2 picked at random from the mesh, of which 11 lie outside the plot. A positive one softens as the crystal swells. Modes with a negative one hold 0.0% of the heat capacity at 300 K.

#### Expansion to first order

Warming at a fixed cell builds up a thermal pressure, positive in compression, whose slope with temperature is Σ c·γᵢ/V over the modes, where c is a mode's heat capacity. Letting the cell yield turns that into α = S·Σ c·γ/V. At 300 K, Cv = 2.9005 k per atom and V = 29.458 Å³ per atom, so Cv/V = 1.3594 MPa/K.

| Direction | γ, weighted by heat capacity | Thermal pressure's slope (MPa/K) | α (10⁻⁶/K) |
| --- | --- | --- | --- |
| xx | 1.467 | 1.994 | 29.00 |
| yy | 1.527 | 2.076 | 33.76 |
| zz | 1.499 | 2.038 | 39.03 |
| yz | −0.098 | −0.134 | −0.46 |
| xz | −0.104 | −0.142 | −19.22 |
| xy | −0.018 | −0.024 | −0.97 |

The first three add up to a volume coefficient of 101.8×10⁻⁶/K, and the shears are engineering strains. The tensor's principal values are 23.1, 33.8, 44.9×10⁻⁶/K. Zero-point motion alone swells the static cell by 0.64% in volume. The heat capacity at constant pressure adds T·V·α·C·α, which is 0.1346 k per atom at 300 K.

| T (K) | γ = αBV/Cv | α along a (10⁻⁶/K) | along b | along c | α volume | Volume over the static one (%) | Cp (J/(K mol of atoms)) |
| --- | --- | --- | --- | --- | --- | --- | --- |
| 30 | 1.872 | 11.15 | 17.50 | 16.24 | 44.38 | 0.700 | 8.361 |
| 40 | 1.807 | 14.50 | 21.83 | 21.86 | 57.50 | 0.751 | 11.243 |
| 50 | 1.756 | 17.05 | 24.64 | 25.86 | 67.03 | 0.813 | 13.508 |
| 75 | 1.662 | 21.34 | 28.48 | 31.56 | 81.52 | 1.001 | 17.437 |
| 100 | 1.600 | 23.94 | 30.40 | 34.22 | 89.16 | 1.215 | 19.888 |
| 125 | 1.561 | 25.60 | 31.52 | 35.62 | 93.59 | 1.444 | 21.484 |
| 150 | 1.536 | 26.69 | 32.24 | 36.44 | 96.34 | 1.682 | 22.567 |
| 200 | 1.507 | 27.95 | 33.05 | 37.29 | 99.38 | 2.172 | 23.903 |
| 250 | 1.493 | 28.62 | 33.47 | 37.69 | 100.91 | 2.673 | 24.694 |
| 300 | 1.485 | 29.00 | 33.71 | 37.92 | 101.78 | 3.180 | 25.235 |
| 350 | 1.480 | 29.24 | 33.86 | 38.06 | 102.32 | 3.691 | 25.646 |
| 400 | 1.476 | 29.40 | 33.95 | 38.15 | 102.68 | 4.203 | 25.985 |
| 450 | 1.474 | 29.51 | 34.02 | 38.21 | 102.92 | 4.717 | 26.281 |
| 500 | 1.472 | 29.59 | 34.07 | 38.25 | 103.10 | 5.232 | 26.548 |

Under 30 K the mesh is too coarse for the few modes that count. By 600 K the strain from warming has passed 1.7% in the mean or 3% in one direction, and a theory of first order gives no value.

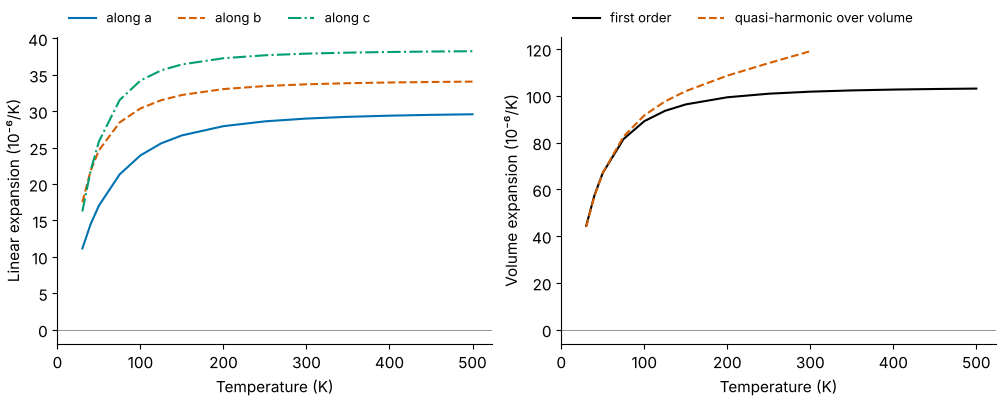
The coefficients of thermal expansion of S2, along the conventional cell's axes to first order (left) and of its volume (right). The first-order curves end before the strain from warming passes 1.7% in the mean or 3% in one direction. The quasi-harmonic curve ends where its least free energy leaves the volumes in the fit, or at 1,000 K.

#### The quasi-harmonic approximation over volume

At each of these volumes the cell's shape and the atoms were relaxed in the static potential, and the phonons were calculated again. Energies are in meV per atom, the static one being measured from the static minimum.

| Change (%) | Volume (Å³/atom) | Static energy | Static pressure (GPa) | Lowest mode (THz) | Mean (THz) | Phonons' free energy at 0 K | 300 K | 600 K | 900 K | In the fit |
| --- | --- | --- | --- | --- | --- | --- | --- | --- | --- | --- |
| −3.5 | 28.427 | 2.45 | 0.794 | 0.14 | 3.494 | 21.67 | −61.19 | −232.05 | −443.01 | yes |
| −2.0 | 28.869 | 0.77 | 0.429 | 0.14 | 3.435 | 21.31 | −62.82 | −235.23 | −447.77 | yes |
| −1.0 | 29.164 | 0.19 | 0.207 | 0.13 | 3.396 | 21.06 | −63.94 | −237.44 | −451.07 | yes |
| 0.0 | 29.458 | 0.00 | 0.000 | 0.13 | 3.357 | 20.83 | −65.08 | −239.68 | −454.43 | yes |
| 1.0 | 29.753 | 0.18 | −0.191 | 0.13 | 3.320 | 20.60 | −66.24 | −241.97 | −457.85 | yes |
| 2.0 | 30.047 | 0.69 | −0.366 | 0.13 | 3.284 | 20.37 | −67.41 | −244.28 | −461.31 | yes |
| 3.5 | 30.489 | 2.03 | −0.600 | 0.10 | 3.238 | 20.09 | −68.88 | −247.19 | −465.66 | yes |
| 5.0 | 30.931 | 3.96 | −0.786 | 0.19i | 3.198 | 19.84 | −70.44 | −250.23 | −470.17 | no |
| 7.0 | 31.520 | 6.91 | −0.830 | 0.26i | 3.198 | 19.84 | −71.77 | −252.88 | −474.12 | no |
| 9.5 | 32.257 | 11.07 | −0.981 | 0.23i | 3.167 | 19.64 | −73.55 | −256.45 | −479.48 | no |

Modes that are imaginary or under 0.1 THz are left out of the sums, and take their entropy with them. So the fit uses the longest run of volumes round the static one in which a real lowest mode keeps a third of its frequency, the share that is left out changes by under 0.05%, the cell relaxed, and the results lie on smooth curves.

The static energy is fitted by a third-order Birch–Murnaghan curve, which gives the calculated pressures within 0.01 GPa, and the phonons' free energy by a parabola, which misses it at 300 K by at most 0.102 meV per atom. Their sum F is least at the equilibrium volume. There B = V·∂²F/∂V², α = (∂s/∂V)/B with s the entropy, and Cp = Cv + T·V·B·α².

| T (K) | Volume (Å³/atom) | B (GPa) | α volume (10⁻⁶/K) | The same to first order | Cp (J/(K mol of atoms)) |
| --- | --- | --- | --- | --- | --- |
| 0 | 29.6437 | 19.4 | 0.0 | 0.0 | 0.000 |
| 50 | 29.6932 | 19.1 | 67.0 | 67.0 | 13.614 |
| 75 | 29.7494 | 18.8 | 82.6 | 81.5 | 17.531 |
| 100 | 29.8149 | 18.5 | 91.6 | 89.2 | 19.972 |
| 125 | 29.8855 | 18.2 | 97.6 | 93.6 | 21.562 |
| 150 | 29.9603 | 17.9 | 102.0 | 96.3 | 22.642 |
| 200 | 30.1185 | 17.2 | 108.6 | 99.4 | 23.989 |
| 250 | 30.2866 | 16.6 | 114.0 | 100.9 | 24.812 |
| 300 | 30.4639 | 16.0 | 119.1 | 101.8 | 25.404 |

By 350 K the least free energy has left the volumes in the fit, and no value is given.

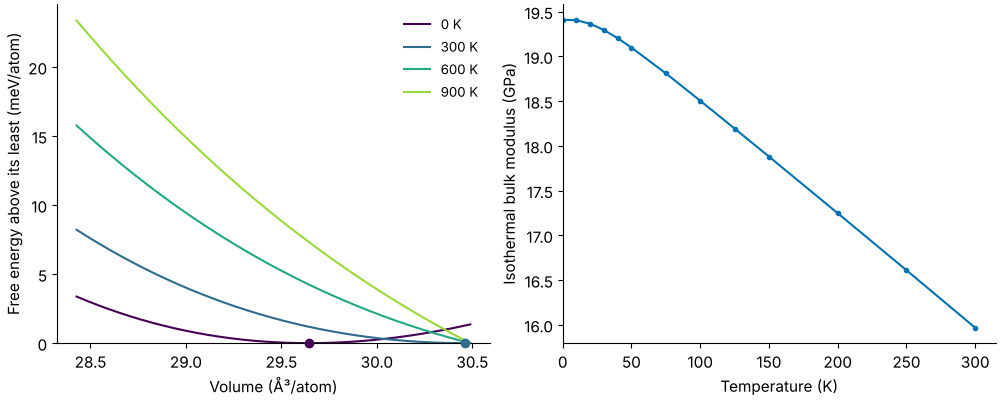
The fitted quasi-harmonic free energy of S2 against volume, each curve measured from its own lowest value, with a dot on each minimum that lies inside the range (left). The bulk modulus is the curvature at the minimum (right).

#### Error bars

The first-order calculation was repeated with a supercell of 112 atoms, a mesh of 8×4×4 and strains of ±1.0%. Its lowest mode is 0.16 THz. At 300 K the two runs give the following.

| Run | α along a (10⁻⁶/K) | along b | along c | α volume | γ = αBV/Cv | Static B (GPa) | Cp (J/(K mol of atoms)) | Entropy (J/(K mol of atoms)) |
| --- | --- | --- | --- | --- | --- | --- | --- | --- |
| Main | 29.00 | 33.71 | 37.92 | 101.78 | 1.48 | 19.83 | 25.23 | 46.73 |
| Repeated | 27.32 | 31.51 | 40.38 | 101.77 | 1.48 | 19.83 | 25.24 | 46.77 |

The fit over volume was repeated without an outer volume.

| Fit | B (GPa) | α volume (10⁻⁶/K) |
| --- | --- | --- |
| All volumes | 15.97 | 119.09 |
| Without the smallest | 17.20 | 105.86 |

| Value | Source | Arithmetic | Change |
| --- | --- | --- | --- |
| Volume expansion, first order (10⁻⁶/K) | supercell, mesh and strain | 101.77 − 101.78 | −0.01 |
| Volume expansion, first order (10⁻⁶/K) | the two theories | 119.09 − 101.78 | 17.31 |
| Volume expansion, quasi-harmonic over volume (10⁻⁶/K) | the two theories | 101.78 − 119.09 | −17.31 |
| Volume expansion, quasi-harmonic over volume (10⁻⁶/K) | the fit's range | 105.86 − 119.09 | −13.23 |
| Grüneisen parameter, αBV/Cv | supercell, mesh and strain | 1.48 − 1.48 | 0.00 |
| Grüneisen parameter, αBV/Cv | the two theories | 17.31 × 0.0146, which is BV/Cv in 10⁶ K | 0.25 |
| Cp (J/(K mol of atoms)) | supercell, mesh and strain | 25.24 − 25.23 | 0.01 |
| Cp (J/(K mol of atoms)) | the expansion's bar | 2 × 17.31/101.78 × 1.12, which is Cp − Cv | 0.38 |
| Vibrational entropy (J/(K mol of atoms)) | supercell, mesh and strain | 46.77 − 46.73 | 0.04 |
| Static bulk modulus (GPa) | supercell, mesh and strain | 19.83 − 19.83 | 0.00 |
| Bulk modulus, quasi-harmonic over volume (GPa) | the fit's range | 17.20 − 15.97 | 1.23 |

A value's bar is the root of the sum of the squares of its changes, and at least one in the last place that is printed.

### The polymorph's values

| At 300 K | Value | Error bar | The bar covers |
| --- | --- | --- | --- |
| Volume expansion, first order (10⁻⁶/K) | 101.8 | ±17.3 | supercell, mesh and strain; the two theories |
| Volume expansion, quasi-harmonic over volume (10⁻⁶/K) | 119.1 | ±21.8 | the two theories; the fit's range |
| Grüneisen parameter, αBV/Cv | 1.48 | ±0.25 | supercell, mesh and strain; the two theories |
| Cp (J/(K mol of atoms)) | 25.23 | ±0.38 | supercell, mesh and strain; the expansion's bar |
| Vibrational entropy (J/(K mol of atoms)) | 46.73 | ±0.04 | supercell, mesh and strain |
| Static bulk modulus (GPa) | 19.8 | ±0.1 | supercell, mesh and strain |
| Bulk modulus, quasi-harmonic over volume (GPa) | 16.0 | ±1.2 | the fit's range |
| Cp (J/(g K)) | 0.282 | ±0.004 | supercell, mesh and strain; the expansion's bar |
| Debye temperature of the hot limit, from the mean square frequency (K) | 251 | not calculated | nothing |

The linear expansion of S2 at 300 K, to first order and in 10⁻⁶/K, is:

| Run | Along a | Along b | Along c | Least principal value | Middle | Greatest |
| --- | --- | --- | --- | --- | --- | --- |
| Main | 29.0 | 33.7 | 37.9 | 23.1 | 33.8 | 44.9 |
| Repeated with other settings | 27.3 | 31.5 | 40.4 | 22.7 | 31.9 | 47.2 |

As a test, six supercells were drawn from the harmonic phonons' own distribution of displacements, with zero-point motion. This is the rms force that the harmonic constants miss in them, as a share of the whole, at the first of 100, 300 and 600 K where it passes 40%. A large share need not shift an element's mean frequency much.

| T (K) | All atoms of S2 | Mg | Br | Rb | Au |
| --- | --- | --- | --- | --- | --- |
| 300 | 36% | 37% | 35% | 53% | 31% |
| 600 | 49% | 47% | 46% | 68% | 43% |

No bar covers anharmonicity beyond the quasi-harmonic level or the functional's error. In S2 49% of the rms force at 600 K isn't harmonic, so its values at that temperature and above are rough. For Rb in S2 53% of the rms force isn't harmonic at 300 K, so that element's motion is rough from there. No separate long-range electric term is added to the phonons, so the splitting of longitudinal from transverse optical modes is missing at Γ and rough near it. Values above room temperature assume that the phase survives.

The route over volume fits a parabola to the phonons' free energy and entropy. On the same volumes, other polynomials give:

| T (K) | Fit | Volume expansion (10⁻⁶/K) | Bulk modulus (GPa) |
| --- | --- | --- | --- |
| 300 | Parabola, as above | 119.1 | 16.0 |
| 300 | Cubic | 77.6 | 22.2 |
| 300 | Quartic | 58.4 | 28.6 |

So these quasi-harmonic values hang on the fit's order, which no bar covers. The higher orders also follow the noise more, so they don't replace the parabola's.

## Thermal conductivity of the lattice of polymorph S2

The phonons here are calculated in the learned interatomic potential that was used for the structure search.

Phonons carry heat in two ways. Each mode travels as a particle until it is scattered, which gives κ = Σ c·v·v·τ/V from its heat capacity c, group velocity v and lifetime τ. Where branches lie closer together than their widths, heat also passes between them like a wave. That second part, the coherence, comes from the terms of the Green–Kubo formula that join two different branches at one wave vector, each weighted by a Lorentzian of their difference in frequency with the sum of their widths. It is negligible in simple crystals, but its share grows with temperature, and it can dominate in large or soft cells. Both need the modes' widths, and so the cubic part of the energy.

### Polymorph S2

The structure (56 atoms in the primitive cell) is at rest in the potential, and its harmonic constants come from a supercell of 224 atoms.

#### How anharmonic it is

Six supercells were drawn at each temperature from the harmonic phonons' own distribution of displacements, with zero-point motion and without modes under 0.3 THz. The measure is the rms of the force that the harmonic constants miss, over the rms of the whole force. Perturbation theory is taken here to be rough where that passes 0.4.

| T (K) | All atoms | Mg | Br | Rb | Au |
| --- | --- | --- | --- | --- | --- |
| 100 | 0.197 | 0.203 | 0.204 | 0.260 | 0.171 |
| 300 | 0.360 | 0.371 | 0.347 | 0.525 | 0.310 |
| 600 | 0.485 | 0.474 | 0.464 | 0.678 | 0.434 |

#### Third-order force constants

Each atom of the primitive cell was moved by ±0.03 Å along each axis, together with each atom within 6.78 Å of it, in a supercell of 168 atoms. That took 89,928 supercells. From the force F on a third atom, Φ = −[F(+,+) − F(+,−) − F(−,+) + F(−,−)]/(4h²), where h is the step. The constants were kept for the 54,362 ordered sets of three atoms, the first in the primitive cell, that all lie within that range of one another. They should not depend on the order of the three, and averaging over the orders changed them by 1.18%. They should also sum to zero over any one atom, since moving the whole crystal costs nothing. The cut-off breaks that rule slightly, and restoring it changed them by 0.57%.

#### Widths

A mode decays into two others, or merges with one, at a rate given by the golden rule, and its width is that rate over 2π. The sum runs over a mesh of 63 wave vectors, of which 32 are distinct, with tetrahedra for the conservation of energy. Natural isotopes add a width that doesn't depend on temperature. Widths here are full widths in THz, and a lifetime is τ = 1/(2π × width). These are the optical modes at Γ. The rule fails for a mode that is wider than its frequency, and overstates the isotopes' width in a flat branch. No separate long-range electric term is added to the phonons, so the splitting of longitudinal from transverse optical modes is missing at Γ and rough near it.

| Mode | THz | Width at 100 K | 300 K | 600 K | From isotopes | Lifetime at 300 K (ps) |
| --- | --- | --- | --- | --- | --- | --- |
| 4 | 0.48 | 0.0183 | 0.0567 | 0.1137 | 0.0000 | 2.81 |
| 5 | 0.56 | 0.0099 | 0.0311 | 0.0624 | 0.0000 | 5.12 |
| 6 | 0.65 | 0.0187 | 0.0592 | 0.1192 | 0.0000 | 2.69 |
| 7 | 0.66 | 0.0226 | 0.0704 | 0.1413 | 0.0000 | 2.26 |
| 8 | 0.74 | 0.0268 | 0.0834 | 0.1675 | 0.0000 | 1.91 |
| 9 | 0.77 | 0.0123 | 0.0393 | 0.0790 | 0.0000 | 4.05 |
| 10 | 0.77 | 0.0313 | 0.0977 | 0.1963 | 0.0000 | 1.63 |
| 11 | 0.84 | 0.0242 | 0.0759 | 0.1525 | 0.0000 | 2.10 |
| 12 | 0.87 | 0.0189 | 0.0602 | 0.1212 | 0.0000 | 2.64 |
| 13 | 0.88 | 0.0193 | 0.0625 | 0.1260 | 0.0000 | 2.55 |
| 14 | 0.88 | 0.0146 | 0.0474 | 0.0957 | 0.0000 | 3.35 |
| 15 | 0.95 | 0.0296 | 0.0920 | 0.1846 | 0.0001 | 1.73 |
| 16 | 0.96 | 0.0182 | 0.0575 | 0.1156 | 0.0000 | 2.77 |
| 17 | 1.00 | 0.0151 | 0.0479 | 0.0964 | 0.0000 | 3.32 |
| 18 | 1.01 | 0.0395 | 0.1228 | 0.2464 | 0.0001 | 1.30 |
| 19 | 1.02 | 0.0146 | 0.0466 | 0.0939 | 0.0000 | 3.41 |
| 20 | 1.05 | 0.0212 | 0.0663 | 0.1331 | 0.0001 | 2.40 |
| 21 | 1.09 | 0.0264 | 0.0837 | 0.1683 | 0.0001 | 1.90 |
| 22 | 1.10 | 0.0169 | 0.0535 | 0.1075 | 0.0001 | 2.97 |
| 23 | 1.12 | 0.0140 | 0.0448 | 0.0902 | 0.0000 | 3.55 |
| 24 | 1.15 | 0.0257 | 0.0810 | 0.1629 | 0.0000 | 1.96 |
| 25 | 1.16 | 0.0250 | 0.0792 | 0.1593 | 0.0000 | 2.01 |
| 26 | 1.22 | 0.0234 | 0.0740 | 0.1489 | 0.0000 | 2.15 |
| 27 | 1.23 | 0.0284 | 0.0903 | 0.1817 | 0.0001 | 1.76 |
| 28 | 1.28 | 0.0287 | 0.0920 | 0.1853 | 0.0001 | 1.73 |
| 29 | 1.28 | 0.0415 | 0.1293 | 0.2597 | 0.0001 | 1.23 |
| 30 | 1.33 | 0.0646 | 0.1998 | 0.4010 | 0.0001 | 0.796 |
| 31 | 1.34 | 0.0235 | 0.0749 | 0.1508 | 0.0001 | 2.12 |
| 32 | 1.35 | 0.0398 | 0.1235 | 0.2479 | 0.0001 | 1.29 |
| 33 | 1.38 | 0.0308 | 0.0980 | 0.1972 | 0.0002 | 1.62 |
| 34 | 1.43 | 0.0340 | 0.1063 | 0.2136 | 0.0001 | 1.50 |
| 35 | 1.44 | 0.0241 | 0.0768 | 0.1548 | 0.0001 | 2.07 |
| 36 | 1.47 | 0.0241 | 0.0769 | 0.1550 | 0.0001 | 2.07 |
| 37 | 1.52 | 0.0348 | 0.1118 | 0.2253 | 0.0002 | 1.42 |
| 38 | 1.53 | 0.0324 | 0.1024 | 0.2059 | 0.0002 | 1.55 |
| 39 | 1.57 | 0.0342 | 0.1081 | 0.2176 | 0.0002 | 1.47 |
| 40 | 1.57 | 0.0307 | 0.0971 | 0.1954 | 0.0001 | 1.64 |
| 41 | 1.61 | 0.0320 | 0.1009 | 0.2031 | 0.0002 | 1.57 |
| 42 | 1.62 | 0.0586 | 0.1785 | 0.3575 | 0.0002 | 0.891 |
| 43 | 1.65 | 0.0321 | 0.1004 | 0.2017 | 0.0002 | 1.58 |
| 44 | 1.67 | 0.0474 | 0.1456 | 0.2920 | 0.0004 | 1.09 |
| 45 | 1.69 | 0.0387 | 0.1200 | 0.2408 | 0.0003 | 1.32 |
| 46 | 1.72 | 0.0429 | 0.1345 | 0.2704 | 0.0003 | 1.18 |
| 47 | 1.74 | 0.0414 | 0.1284 | 0.2578 | 0.0003 | 1.24 |
| 48 | 1.75 | 0.0418 | 0.1301 | 0.2613 | 0.0002 | 1.22 |
| 49 | 1.82 | 0.0502 | 0.1566 | 0.3146 | 0.0004 | 1.01 |
| 50 | 1.82 | 0.0364 | 0.1126 | 0.2259 | 0.0003 | 1.41 |
| 51 | 1.82 | 0.0383 | 0.1211 | 0.2436 | 0.0003 | 1.31 |
| 52 | 1.87 | 0.0350 | 0.1083 | 0.2173 | 0.0004 | 1.46 |
| 53 | 1.89 | 0.0663 | 0.2018 | 0.4042 | 0.0007 | 0.786 |
| 54 | 1.93 | 0.0425 | 0.1309 | 0.2624 | 0.0003 | 1.21 |
| 55 | 1.93 | 0.0433 | 0.1330 | 0.2667 | 0.0005 | 1.19 |
| 56 | 1.97 | 0.0423 | 0.1316 | 0.2643 | 0.0002 | 1.21 |
| 57 | 1.98 | 0.0357 | 0.1129 | 0.2272 | 0.0005 | 1.40 |
| 58 | 2.02 | 0.0374 | 0.1167 | 0.2343 | 0.0003 | 1.36 |
| 59 | 2.04 | 0.0484 | 0.1487 | 0.2981 | 0.0004 | 1.07 |
| 60 | 2.04 | 0.0407 | 0.1252 | 0.2511 | 0.0003 | 1.27 |
| 61 | 2.09 | 0.0432 | 0.1382 | 0.2785 | 0.0004 | 1.15 |
| 62 | 2.12 | 0.0413 | 0.1276 | 0.2561 | 0.0005 | 1.24 |
| 63 | 2.13 | 0.0444 | 0.1362 | 0.2731 | 0.0004 | 1.17 |
| 64 | 2.18 | 0.0495 | 0.1552 | 0.3122 | 0.0006 | 1.02 |
| 65 | 2.19 | 0.0306 | 0.0961 | 0.1932 | 0.0009 | 1.64 |
| 66 | 2.22 | 0.0421 | 0.1349 | 0.2718 | 0.0006 | 1.17 |
| 67 | 2.25 | 0.0382 | 0.1207 | 0.2429 | 0.0007 | 1.31 |
| 68 | 2.31 | 0.0436 | 0.1347 | 0.2704 | 0.0006 | 1.18 |
| 69 | 2.31 | 0.0487 | 0.1504 | 0.3018 | 0.0004 | 1.06 |
| 70 | 2.33 | 0.0522 | 0.1625 | 0.3265 | 0.0005 | 0.976 |
| 71 | 2.34 | 0.0532 | 0.1639 | 0.3288 | 0.0006 | 0.968 |
| 72 | 2.38 | 0.0490 | 0.1501 | 0.3011 | 0.0005 | 1.06 |
| 73 | 2.38 | 0.0478 | 0.1502 | 0.3022 | 0.0007 | 1.05 |
| 74 | 2.41 | 0.0481 | 0.1512 | 0.3041 | 0.0007 | 1.05 |
| 75 | 2.42 | 0.0404 | 0.1260 | 0.2531 | 0.0008 | 1.25 |
| 76 | 2.47 | 0.0515 | 0.1572 | 0.3151 | 0.0012 | 1.00 |
| 77 | 2.48 | 0.0390 | 0.1328 | 0.2694 | 0.0005 | 1.19 |
| 78 | 2.50 | 0.0432 | 0.1308 | 0.2620 | 0.0006 | 1.21 |
| 79 | 2.52 | 0.0490 | 0.1501 | 0.3011 | 0.0009 | 1.05 |
| 80 | 2.54 | 0.0411 | 0.1300 | 0.2618 | 0.0004 | 1.22 |
| 81 | 2.59 | 0.0534 | 0.1707 | 0.3440 | 0.0015 | 0.924 |
| 82 | 2.61 | 0.0372 | 0.1142 | 0.2292 | 0.0020 | 1.37 |
| 83 | 2.64 | 0.0611 | 0.1836 | 0.3673 | 0.0013 | 0.861 |
| 84 | 2.66 | 0.0676 | 0.2022 | 0.4045 | 0.0022 | 0.779 |
| 85 | 2.69 | 0.0547 | 0.1688 | 0.3390 | 0.0012 | 0.937 |
| 86 | 2.69 | 0.0667 | 0.2010 | 0.4025 | 0.0018 | 0.785 |
| 87 | 2.73 | 0.0567 | 0.1765 | 0.3548 | 0.0011 | 0.896 |
| 88 | 2.73 | 0.0459 | 0.1420 | 0.2852 | 0.0012 | 1.11 |
| 89 | 2.77 | 0.0418 | 0.1296 | 0.2604 | 0.0006 | 1.22 |
| 90 | 2.77 | 0.0577 | 0.1887 | 0.3812 | 0.0013 | 0.838 |
| 91 | 2.79 | 0.0480 | 0.1510 | 0.3039 | 0.0008 | 1.05 |
| 92 | 2.80 | 0.0619 | 0.1880 | 0.3769 | 0.0004 | 0.845 |
| 93 | 2.86 | 0.0483 | 0.1564 | 0.3155 | 0.0012 | 1.01 |
| 94 | 2.88 | 0.0436 | 0.1325 | 0.2655 | 0.0011 | 1.19 |
| 95 | 2.90 | 0.0581 | 0.1756 | 0.3518 | 0.0014 | 0.899 |
| 96 | 2.93 | 0.0466 | 0.1439 | 0.2889 | 0.0009 | 1.10 |
| 97 | 2.98 | 0.0780 | 0.2373 | 0.4758 | 0.0012 | 0.667 |
| 98 | 2.98 | 0.0589 | 0.2059 | 0.4198 | 0.0011 | 0.769 |
| 99 | 3.02 | 0.0761 | 0.2325 | 0.4663 | 0.0011 | 0.681 |
| 100 | 3.06 | 0.0381 | 0.1198 | 0.2413 | 0.0034 | 1.29 |
| 101 | 3.11 | 0.0543 | 0.1727 | 0.3479 | 0.0014 | 0.914 |
| 102 | 3.13 | 0.0410 | 0.1263 | 0.2535 | 0.0009 | 1.25 |
| 103 | 3.19 | 0.0500 | 0.1653 | 0.3347 | 0.0018 | 0.952 |
| 104 | 3.20 | 0.0586 | 0.1814 | 0.3646 | 0.0023 | 0.866 |
| 105 | 3.23 | 0.0561 | 0.1760 | 0.3542 | 0.0011 | 0.899 |
| 106 | 3.24 | 0.0630 | 0.1938 | 0.3889 | 0.0012 | 0.816 |
| 107 | 3.27 | 0.0552 | 0.1712 | 0.3440 | 0.0017 | 0.920 |
| 108 | 3.29 | 0.0469 | 0.1442 | 0.2894 | 0.0018 | 1.09 |
| 109 | 3.35 | 0.0520 | 0.1659 | 0.3344 | 0.0016 | 0.950 |
| 110 | 3.41 | 0.0340 | 0.1093 | 0.2206 | 0.0024 | 1.43 |
| 111 | 3.42 | 0.0559 | 0.1858 | 0.3765 | 0.0013 | 0.851 |
| 112 | 3.43 | 0.0653 | 0.1987 | 0.3984 | 0.0024 | 0.791 |
| 113 | 3.44 | 0.0505 | 0.1599 | 0.3221 | 0.0022 | 0.981 |
| 114 | 3.52 | 0.0616 | 0.1914 | 0.3845 | 0.0029 | 0.819 |
| 115 | 3.53 | 0.0612 | 0.1933 | 0.3890 | 0.0019 | 0.816 |
| 116 | 3.57 | 0.0506 | 0.1594 | 0.3208 | 0.0009 | 0.993 |
| 117 | 3.67 | 0.0722 | 0.2243 | 0.4508 | 0.0075 | 0.687 |
| 118 | 3.78 | 0.0454 | 0.1424 | 0.2865 | 0.0042 | 1.09 |
| 119 | 3.91 | 0.0484 | 0.1529 | 0.3078 | 0.0006 | 1.04 |
| 120 | 3.93 | 0.0552 | 0.1710 | 0.3436 | 0.0000 | 0.931 |
| 121 | 4.14 | 0.0765 | 0.2310 | 0.4629 | 0.0036 | 0.678 |
| 122 | 4.21 | 0.0700 | 0.2092 | 0.4190 | 0.0039 | 0.747 |
| 123 | 4.22 | 0.0680 | 0.2039 | 0.4083 | 0.0033 | 0.768 |
| 124 | 4.35 | 0.0684 | 0.2048 | 0.4101 | 0.0020 | 0.770 |
| 125 | 4.35 | 0.0771 | 0.2294 | 0.4589 | 0.0015 | 0.689 |
| 126 | 4.41 | 0.0932 | 0.2824 | 0.5662 | 0.0047 | 0.554 |
| 127 | 4.43 | 0.0883 | 0.2664 | 0.5339 | 0.0018 | 0.593 |
| 128 | 4.73 | 0.0931 | 0.2789 | 0.5585 | 0.0000 | 0.571 |
| 129 | 4.86 | 0.2202 | 0.7032 | 1.4178 | 0.0207 | 0.220 |
| 130 | 4.86 | 0.2055 | 0.6239 | 1.2514 | 0.0196 | 0.247 |
| 131 | 5.20 | 0.2165 | 0.6817 | 1.3735 | 0.0321 | 0.223 |
| 132 | 5.24 | 0.2302 | 0.7315 | 1.4756 | 0.0028 | 0.217 |
| 133 | 5.72 | 0.2818 | 0.8524 | 1.7100 | 0.0032 | 0.186 |
| 134 | 5.89 | 0.0456 | 0.1333 | 0.2663 | 0.0058 | 1.14 |
| 135 | 5.93 | 0.0316 | 0.0950 | 0.1903 | 0.0249 | 1.33 |
| 136 | 6.03 | 0.2276 | 0.6603 | 1.3176 | 0.0035 | 0.240 |
| 137 | 6.10 | 0.1145 | 0.3325 | 0.6636 | 0.0212 | 0.450 |
| 138 | 6.11 | 0.0350 | 0.1041 | 0.2083 | 0.0197 | 1.29 |
| 139 | 6.14 | 0.0315 | 0.0908 | 0.1811 | 0.0948 | 0.858 |
| 140 | 6.15 | 0.0359 | 0.1055 | 0.2109 | 0.0769 | 0.872 |
| 141 | 6.18 | 0.1469 | 0.4215 | 0.8400 | 0.0101 | 0.369 |
| 142 | 6.29 | 0.2062 | 0.6023 | 1.2029 | 0.0144 | 0.258 |
| 143 | 6.32 | 0.0250 | 0.0748 | 0.1498 | 0.0623 | 1.16 |
| 144 | 6.37 | 0.0268 | 0.0794 | 0.1589 | 0.0226 | 1.56 |
| 145 | 6.83 | 0.1742 | 0.5273 | 1.0572 | 0.0532 | 0.274 |
| 146 | 6.90 | 0.1804 | 0.5465 | 1.0957 | 0.0580 | 0.263 |
| 147 | 7.00 | 0.1862 | 0.5498 | 1.0992 | 0.0222 | 0.278 |
| 148 | 7.03 | 0.1546 | 0.4548 | 0.9090 | 0.0321 | 0.327 |
| 149 | 7.27 | 0.0351 | 0.0963 | 0.1909 | 0.0454 | 1.12 |
| 150 | 7.28 | 0.0345 | 0.0940 | 0.1862 | 0.0491 | 1.11 |
| 151 | 7.33 | 0.2129 | 0.5870 | 1.1645 | 0.0132 | 0.265 |
| 152 | 7.36 | 0.1079 | 0.2980 | 0.5911 | 0.0136 | 0.511 |
| 153 | 7.44 | 0.0773 | 0.2103 | 0.4163 | 0.0120 | 0.716 |
| 154 | 7.47 | 0.0394 | 0.1097 | 0.2177 | 0.0216 | 1.21 |
| 155 | 7.49 | 0.0385 | 0.1025 | 0.2025 | 0.0072 | 1.45 |
| 156 | 7.50 | 0.1243 | 0.3452 | 0.6852 | 0.0059 | 0.453 |
| 157 | 7.57 | 0.1426 | 0.3794 | 0.7493 | 0.0060 | 0.413 |
| 158 | 7.61 | 0.0796 | 0.2159 | 0.4274 | 0.0114 | 0.700 |
| 159 | 7.65 | 0.0391 | 0.1055 | 0.2087 | 0.0205 | 1.26 |
| 160 | 7.69 | 0.1304 | 0.3404 | 0.6708 | 0.0162 | 0.446 |
| 161 | 8.04 | 0.2115 | 0.5499 | 1.0825 | 0.0085 | 0.285 |
| 162 | 8.18 | 0.2208 | 0.5685 | 1.1177 | 0.0264 | 0.268 |
| 163 | 8.23 | 0.1926 | 0.4949 | 0.9728 | 0.0760 | 0.279 |
| 164 | 8.30 | 0.1790 | 0.4577 | 0.8991 | 0.1517 | 0.261 |
| 165 | 8.45 | 0.2254 | 0.5684 | 1.1147 | 0.0493 | 0.258 |
| 166 | 8.52 | 0.1592 | 0.4085 | 0.8026 | 0.0380 | 0.356 |
| 167 | 8.59 | 0.2360 | 0.5896 | 1.1548 | 0.1218 | 0.224 |
| 168 | 8.60 | 0.1267 | 0.3235 | 0.6352 | 0.0448 | 0.432 |

Over the whole mesh at 300 K, with the branches numbered by frequency and the means weighted by heat capacity:

| Branch | Mean THz | Heat capacity (kJ/(m³ K)) | Mean speed (km/s) | Mean width (THz) | Particle conductivity (mW/(m K)) |
| --- | --- | --- | --- | --- | --- |
| 1 | 0.43 | 8.2 | 0.597 | 0.0571 | 9.4 |
| 2 | 0.50 | 8.2 | 0.635 | 0.0645 | 10.9 |
| 3 | 0.56 | 8.2 | 0.490 | 0.0616 | 3.6 |
| 4 | 0.61 | 8.4 | 0.505 | 0.0505 | 3.7 |
| 5 | 0.66 | 8.4 | 0.361 | 0.0582 | 2.0 |
| 6 | 0.71 | 8.4 | 0.382 | 0.0565 | 1.6 |
| 7 | 0.75 | 8.4 | 0.362 | 0.0592 | 1.3 |
| 8 | 0.78 | 8.4 | 0.334 | 0.0644 | 1.1 |
| 9 | 0.81 | 8.4 | 0.257 | 0.0605 | 0.7 |
| 10 | 0.83 | 8.4 | 0.290 | 0.0596 | 0.8 |
| 11 | 0.86 | 8.4 | 0.241 | 0.0597 | 0.5 |
| 12 | 0.89 | 8.4 | 0.216 | 0.0660 | 0.4 |
| 13 | 0.92 | 8.4 | 0.208 | 0.0690 | 0.4 |
| 14 | 0.94 | 8.4 | 0.176 | 0.0672 | 0.3 |
| 15 | 0.96 | 8.4 | 0.170 | 0.0707 | 0.2 |
| 16 | 0.98 | 8.4 | 0.187 | 0.0669 | 0.3 |
| 17 | 1.00 | 8.4 | 0.203 | 0.0734 | 0.3 |
| 18 | 1.02 | 8.4 | 0.206 | 0.0785 | 0.3 |
| 19 | 1.05 | 8.3 | 0.206 | 0.0732 | 0.3 |
| 20 | 1.08 | 8.3 | 0.217 | 0.0821 | 0.3 |
| 21 | 1.10 | 8.3 | 0.230 | 0.0808 | 0.4 |
| 22 | 1.13 | 8.3 | 0.237 | 0.0805 | 0.4 |
| 23 | 1.15 | 8.3 | 0.226 | 0.0816 | 0.3 |
| 24 | 1.18 | 8.3 | 0.223 | 0.0840 | 0.4 |
| 25 | 1.21 | 8.3 | 0.193 | 0.0894 | 0.2 |
| 26 | 1.24 | 8.3 | 0.224 | 0.0907 | 0.3 |
| 27 | 1.26 | 8.3 | 0.213 | 0.0973 | 0.3 |
| 28 | 1.29 | 8.3 | 0.228 | 0.0952 | 0.3 |
| 29 | 1.31 | 8.3 | 0.200 | 0.0902 | 0.2 |
| 30 | 1.34 | 8.3 | 0.202 | 0.1008 | 0.2 |
| 31 | 1.36 | 8.3 | 0.216 | 0.1021 | 0.2 |
| 32 | 1.39 | 8.3 | 0.186 | 0.1025 | 0.2 |
| 33 | 1.42 | 8.3 | 0.263 | 0.1128 | 0.3 |
| 34 | 1.44 | 8.3 | 0.246 | 0.1090 | 0.3 |
| 35 | 1.48 | 8.3 | 0.289 | 0.1054 | 0.4 |
| 36 | 1.51 | 8.3 | 0.300 | 0.1121 | 0.5 |
| 37 | 1.53 | 8.3 | 0.239 | 0.1112 | 0.3 |
| 38 | 1.56 | 8.3 | 0.253 | 0.1170 | 0.3 |
| 39 | 1.58 | 8.3 | 0.188 | 0.1242 | 0.2 |
| 40 | 1.61 | 8.3 | 0.211 | 0.1181 | 0.2 |
| 41 | 1.63 | 8.3 | 0.211 | 0.1271 | 0.2 |
| 42 | 1.65 | 8.3 | 0.217 | 0.1266 | 0.2 |
| 43 | 1.67 | 8.3 | 0.197 | 0.1237 | 0.2 |
| 44 | 1.70 | 8.3 | 0.226 | 0.1200 | 0.2 |
| 45 | 1.72 | 8.3 | 0.209 | 0.1240 | 0.2 |
| 46 | 1.74 | 8.3 | 0.210 | 0.1231 | 0.2 |
| 47 | 1.76 | 8.3 | 0.219 | 0.1223 | 0.2 |
| 48 | 1.78 | 8.3 | 0.196 | 0.1218 | 0.2 |
| 49 | 1.81 | 8.3 | 0.212 | 0.1289 | 0.2 |
| 50 | 1.83 | 8.3 | 0.191 | 0.1337 | 0.2 |
| 51 | 1.85 | 8.3 | 0.169 | 0.1326 | 0.1 |
| 52 | 1.87 | 8.3 | 0.206 | 0.1373 | 0.2 |
| 53 | 1.89 | 8.3 | 0.191 | 0.1372 | 0.1 |
| 54 | 1.91 | 8.3 | 0.209 | 0.1370 | 0.2 |
| 55 | 1.94 | 8.3 | 0.216 | 0.1344 | 0.2 |
| 56 | 1.96 | 8.3 | 0.220 | 0.1276 | 0.2 |
| 57 | 1.98 | 8.3 | 0.227 | 0.1322 | 0.2 |
| 58 | 2.00 | 8.3 | 0.201 | 0.1314 | 0.2 |
| 59 | 2.03 | 8.3 | 0.215 | 0.1286 | 0.2 |
| 60 | 2.05 | 8.3 | 0.231 | 0.1353 | 0.2 |
| 61 | 2.08 | 8.3 | 0.221 | 0.1304 | 0.2 |
| 62 | 2.10 | 8.3 | 0.239 | 0.1302 | 0.2 |
| 63 | 2.13 | 8.3 | 0.231 | 0.1285 | 0.2 |
| 64 | 2.16 | 8.3 | 0.255 | 0.1234 | 0.3 |
| 65 | 2.18 | 8.3 | 0.254 | 0.1227 | 0.3 |
| 66 | 2.20 | 8.3 | 0.237 | 0.1281 | 0.2 |
| 67 | 2.23 | 8.3 | 0.249 | 0.1304 | 0.3 |
| 68 | 2.25 | 8.3 | 0.227 | 0.1350 | 0.2 |
| 69 | 2.28 | 8.3 | 0.223 | 0.1347 | 0.2 |
| 70 | 2.30 | 8.3 | 0.238 | 0.1369 | 0.2 |
| 71 | 2.33 | 8.3 | 0.222 | 0.1396 | 0.2 |
| 72 | 2.35 | 8.3 | 0.211 | 0.1384 | 0.2 |
| 73 | 2.38 | 8.3 | 0.248 | 0.1465 | 0.2 |
| 74 | 2.41 | 8.3 | 0.164 | 0.1421 | 0.1 |
| 75 | 2.44 | 8.3 | 0.139 | 0.1429 | 0.1 |
| 76 | 2.46 | 8.3 | 0.183 | 0.1559 | 0.1 |
| 77 | 2.49 | 8.3 | 0.165 | 0.1541 | 0.1 |
| 78 | 2.51 | 8.3 | 0.174 | 0.1583 | 0.1 |
| 79 | 2.54 | 8.3 | 0.191 | 0.1544 | 0.1 |
| 80 | 2.56 | 8.3 | 0.193 | 0.1589 | 0.1 |
| 81 | 2.59 | 8.3 | 0.200 | 0.1613 | 0.1 |
| 82 | 2.61 | 8.2 | 0.205 | 0.1616 | 0.1 |
| 83 | 2.63 | 8.2 | 0.178 | 0.1721 | 0.1 |
| 84 | 2.65 | 8.2 | 0.172 | 0.1704 | 0.1 |
| 85 | 2.66 | 8.2 | 0.167 | 0.1734 | 0.1 |
| 86 | 2.68 | 8.2 | 0.165 | 0.1879 | 0.1 |
| 87 | 2.70 | 8.2 | 0.172 | 0.1866 | 0.1 |
| 88 | 2.72 | 8.2 | 0.195 | 0.1767 | 0.1 |
| 89 | 2.75 | 8.2 | 0.215 | 0.1849 | 0.2 |
| 90 | 2.77 | 8.2 | 0.204 | 0.1748 | 0.1 |
| 91 | 2.79 | 8.2 | 0.177 | 0.1709 | 0.1 |
| 92 | 2.82 | 8.2 | 0.202 | 0.1740 | 0.1 |
| 93 | 2.84 | 8.2 | 0.196 | 0.1703 | 0.1 |
| 94 | 2.87 | 8.2 | 0.221 | 0.1815 | 0.1 |
| 95 | 2.89 | 8.2 | 0.206 | 0.1776 | 0.1 |
| 96 | 2.92 | 8.2 | 0.237 | 0.1791 | 0.2 |
| 97 | 2.95 | 8.2 | 0.213 | 0.1869 | 0.1 |
| 98 | 2.98 | 8.2 | 0.218 | 0.1858 | 0.1 |
| 99 | 3.01 | 8.2 | 0.257 | 0.1787 | 0.3 |
| 100 | 3.04 | 8.2 | 0.279 | 0.1640 | 0.4 |
| 101 | 3.08 | 8.2 | 0.283 | 0.1627 | 0.3 |
| 102 | 3.12 | 8.2 | 0.336 | 0.1604 | 0.4 |
| 103 | 3.15 | 8.2 | 0.235 | 0.1761 | 0.2 |
| 104 | 3.17 | 8.2 | 0.229 | 0.1728 | 0.2 |
| 105 | 3.21 | 8.2 | 0.248 | 0.1671 | 0.2 |
| 106 | 3.25 | 8.2 | 0.263 | 0.1636 | 0.2 |
| 107 | 3.28 | 8.2 | 0.212 | 0.1675 | 0.2 |
| 108 | 3.31 | 8.2 | 0.255 | 0.1594 | 0.2 |
| 109 | 3.35 | 8.2 | 0.226 | 0.1670 | 0.2 |
| 110 | 3.39 | 8.2 | 0.165 | 0.1667 | 0.1 |
| 111 | 3.41 | 8.2 | 0.181 | 0.1864 | 0.1 |
| 112 | 3.44 | 8.2 | 0.215 | 0.1661 | 0.2 |
| 113 | 3.47 | 8.2 | 0.192 | 0.1776 | 0.1 |
| 114 | 3.51 | 8.2 | 0.178 | 0.1765 | 0.1 |
| 115 | 3.54 | 8.1 | 0.178 | 0.1867 | 0.1 |
| 116 | 3.61 | 8.1 | 0.226 | 0.1805 | 0.2 |
| 117 | 3.68 | 8.1 | 0.124 | 0.2127 | 0.0 |
| 118 | 3.76 | 8.1 | 0.220 | 0.1798 | 0.2 |
| 119 | 3.82 | 8.1 | 0.252 | 0.1888 | 0.2 |
| 120 | 3.85 | 8.1 | 0.255 | 0.1827 | 0.2 |
| 121 | 4.15 | 8.1 | 0.274 | 0.2524 | 0.2 |
| 122 | 4.23 | 8.1 | 0.350 | 0.2340 | 0.2 |
| 123 | 4.27 | 8.1 | 0.321 | 0.2247 | 0.2 |
| 124 | 4.31 | 8.0 | 0.273 | 0.2323 | 0.2 |
| 125 | 4.37 | 8.0 | 0.321 | 0.2417 | 0.3 |
| 126 | 4.42 | 8.0 | 0.332 | 0.2405 | 0.2 |
| 127 | 4.53 | 8.0 | 0.538 | 0.2811 | 0.5 |
| 128 | 4.67 | 8.0 | 0.317 | 0.3126 | 0.2 |
| 129 | 4.86 | 8.0 | 0.250 | 0.6680 | 0.1 |
| 130 | 4.95 | 7.9 | 0.262 | 0.6047 | 0.1 |
| 131 | 5.21 | 7.9 | 0.700 | 0.7128 | 0.4 |
| 132 | 5.36 | 7.9 | 1.007 | 0.7588 | 0.7 |
| 133 | 5.58 | 7.8 | 0.851 | 0.7843 | 0.5 |
| 134 | 5.70 | 7.8 | 0.855 | 0.6750 | 0.6 |
| 135 | 5.89 | 7.8 | 0.357 | 0.3243 | 0.2 |
| 136 | 5.94 | 7.8 | 0.121 | 0.2120 | 0.0 |
| 137 | 6.03 | 7.7 | 0.310 | 0.2763 | 0.2 |
| 138 | 6.09 | 7.7 | 0.352 | 0.3155 | 0.2 |
| 139 | 6.13 | 7.7 | 0.052 | 0.1971 | 0.0 |
| 140 | 6.15 | 7.7 | 0.072 | 0.2091 | 0.0 |
| 141 | 6.18 | 7.7 | 0.193 | 0.3119 | 0.1 |
| 142 | 6.24 | 7.7 | 0.270 | 0.3332 | 0.1 |
| 143 | 6.32 | 7.7 | 0.083 | 0.1879 | 0.0 |
| 144 | 6.34 | 7.7 | 0.094 | 0.1804 | 0.0 |
| 145 | 6.83 | 7.6 | 0.192 | 0.5944 | 0.0 |
| 146 | 6.89 | 7.6 | 0.263 | 0.5958 | 0.1 |
| 147 | 7.01 | 7.5 | 0.420 | 0.5430 | 0.2 |
| 148 | 7.12 | 7.5 | 0.675 | 0.5742 | 0.5 |
| 149 | 7.26 | 7.5 | 0.186 | 0.2125 | 0.1 |
| 150 | 7.28 | 7.5 | 0.095 | 0.1895 | 0.0 |
| 151 | 7.36 | 7.5 | 0.266 | 0.2906 | 0.1 |
| 152 | 7.40 | 7.5 | 0.194 | 0.2286 | 0.1 |
| 153 | 7.45 | 7.4 | 0.170 | 0.1703 | 0.1 |
| 154 | 7.48 | 7.4 | 0.091 | 0.1187 | 0.0 |
| 155 | 7.52 | 7.4 | 0.174 | 0.1889 | 0.1 |
| 156 | 7.57 | 7.4 | 0.222 | 0.2242 | 0.1 |
| 157 | 7.62 | 7.4 | 0.242 | 0.2597 | 0.1 |
| 158 | 7.67 | 7.4 | 0.267 | 0.3486 | 0.1 |
| 159 | 7.71 | 7.4 | 0.295 | 0.4593 | 0.1 |
| 160 | 7.85 | 7.4 | 0.403 | 0.5533 | 0.2 |
| 161 | 8.13 | 7.3 | 0.340 | 0.5800 | 0.1 |
| 162 | 8.22 | 7.3 | 0.275 | 0.6245 | 0.1 |
| 163 | 8.28 | 7.2 | 0.366 | 0.6566 | 0.1 |
| 164 | 8.34 | 7.2 | 0.288 | 0.6222 | 0.1 |
| 165 | 8.43 | 7.2 | 0.231 | 0.6052 | 0.0 |
| 166 | 8.51 | 7.2 | 0.291 | 0.6143 | 0.1 |
| 167 | 8.59 | 7.2 | 0.388 | 0.6443 | 0.1 |
| 168 | 8.71 | 7.1 | 0.422 | 0.6542 | 0.1 |

The heat capacity comes to 1.36 MJ/(m³ K), and the last column to 0.0661 W/(m K). The mean mode moves at 0.26 km/s and has a width of 0.20 THz, against a mean spacing between branches of 8.85/168 = 0.053 THz. Weighted by the particle conductivity, the median speed is 0.61 km/s, the median lifetime 2.7 ps and the median mean free path 1.1 nm.

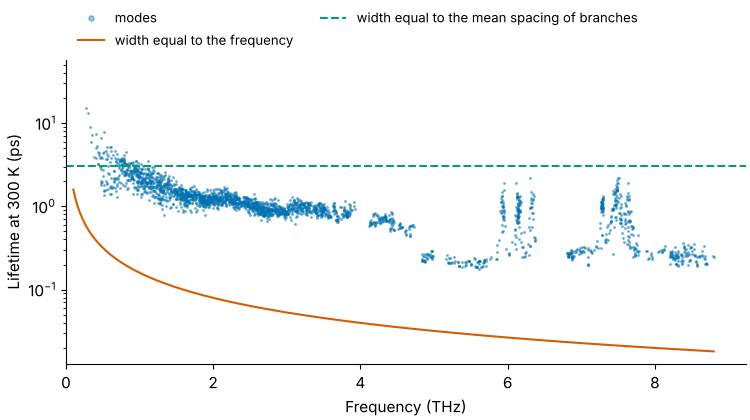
The lifetimes at 300 K of 2,500 modes of S2, picked at random from the mesh's distinct wave vectors. Modes below the dashed line overlap their neighbours, as do some above it where branches crowd. Below the solid line a mode would hardly oscillate, and none of those drawn lies there.

#### The conductivity

Conductivities are in W/(m K). x, y and z are the Cartesian axes in which the conventional cell's unit vectors are a = (1.000, 0.000, 0.000), b = (0.043, 0.999, 0.000), c = (0.032, 0.272, 0.962).

| T (K) | xx | yy | zz | yz | xz | xy | Mean as particles | Mean between branches | Mean in total | Width ÷ frequency, capped at 100%, mean by heat capacity |
| --- | --- | --- | --- | --- | --- | --- | --- | --- | --- | --- |
| 50 | 0.572 | 0.397 | 0.426 | −0.018 | 0.003 | 0.015 | 0.375 | 0.089 | 0.465 | 1.0% |
| 100 | 0.396 | 0.290 | 0.334 | −0.022 | 0.004 | 0.008 | 0.191 | 0.149 | 0.340 | 2.1% |
| 150 | 0.347 | 0.263 | 0.307 | −0.024 | 0.004 | 0.005 | 0.129 | 0.176 | 0.306 | 3.2% |
| 200 | 0.324 | 0.251 | 0.292 | −0.023 | 0.004 | 0.004 | 0.098 | 0.191 | 0.289 | 4.3% |
| 300 | 0.299 | 0.241 | 0.275 | −0.021 | 0.004 | 0.003 | 0.066 | 0.206 | 0.272 | 6.4% |
| 400 | 0.286 | 0.238 | 0.265 | −0.019 | 0.004 | 0.002 | 0.050 | 0.213 | 0.263 | 8.6% |
| 500 | 0.277 | 0.237 | 0.258 | −0.018 | 0.004 | 0.002 | 0.040 | 0.217 | 0.257 | 10.7% |
| 600 | 0.270 | 0.237 | 0.253 | −0.016 | 0.005 | 0.001 | 0.033 | 0.220 | 0.253 | 12.8% |
| 750 | 0.262 | 0.238 | 0.246 | −0.015 | 0.005 | 0.001 | 0.027 | 0.222 | 0.249 | 16.0% |
| 900 | 0.255 | 0.240 | 0.241 | −0.013 | 0.005 | 0.000 | 0.022 | 0.223 | 0.245 | 19.2% |

At 300 K the principal values are 0.231, 0.285 and 0.300, and the terms between branches give 76% of the mean. From 300 to 600 K the mean goes as T to the power −0.10, where particles with a classical heat capacity would give −1. The value at 50 K hangs on few modes, and is the least sure.

With the heat capacity C, the mean conductivity gives the diffusivity κ/C, which sets how fast a change of temperature spreads, and the effusivity √(κC), which sets how much heat a surface takes up.

| T (K) | κ (W/(m K)) | C (MJ/(m³ K)) | Diffusivity (mm²/s) | Effusivity (W √s/(m² K)) |
| --- | --- | --- | --- | --- |
| 100 | 0.340 | 1.10 | 0.308 | 610 |
| 300 | 0.272 | 1.36 | 0.200 | 610 |
| 600 | 0.253 | 1.39 | 0.182 | 590 |

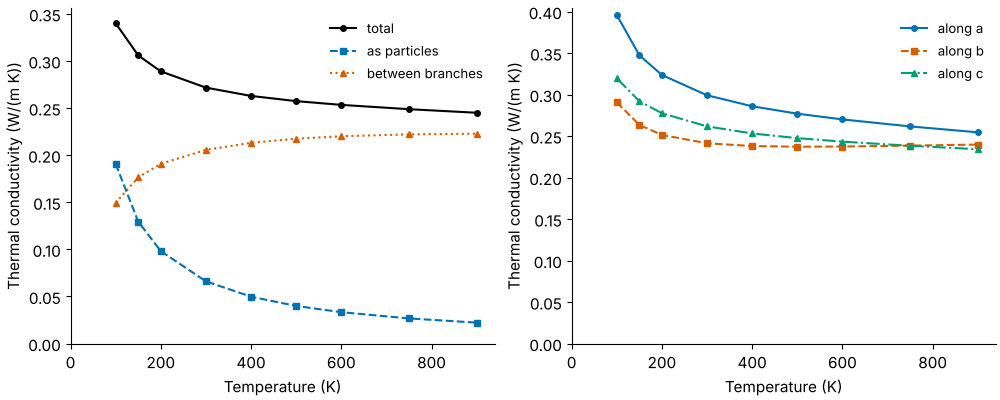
The lattice's thermal conductivity of S2, from the first run (on a mesh, with Lorentzian lines), as the mean over directions with its two parts (left), and in total along the conventional cell's axes (right).

#### Which phonons carry it

| Frequency (THz) | Particle conductivity at 300 K (mW/(m K)) |
| --- | --- |
| 0.00 to 0.44 | 18.3 |
| 0.44 to 0.88 | 17.2 |
| 0.88 to 1.32 | 5.7 |
| 1.32 to 1.76 | 4.6 |
| 1.76 to 2.20 | 3.7 |
| 2.20 to 2.64 | 2.8 |
| 2.64 to 3.08 | 2.5 |
| 3.08 to 3.52 | 2.5 |
| 3.52 to 3.96 | 0.8 |
| 3.96 to 4.41 | 1.1 |
| 4.41 to 4.85 | 0.8 |
| 4.85 to 5.29 | 0.7 |
| 5.29 to 5.73 | 1.4 |
| 5.73 to 6.17 | 0.9 |
| 6.17 to 6.61 | 0.2 |
| 6.61 to 7.05 | 0.2 |
| 7.05 to 7.49 | 1.0 |
| 7.49 to 7.93 | 0.7 |
| 7.93 to 8.37 | 0.3 |
| 8.37 to 8.81 | 0.4 |

| Mean free path up to (nm) | Share of the particle conductivity |
| --- | --- |
| 0.060 | 0.2% |
| 0.12 | 1.9% |
| 0.24 | 11.1% |
| 0.48 | 32.8% |
| 0.96 | 47.4% |
| 1.9 | 57.3% |
| 3.9 | 67.6% |
| 7.7 | 81.3% |
| 15 | 90.1% |

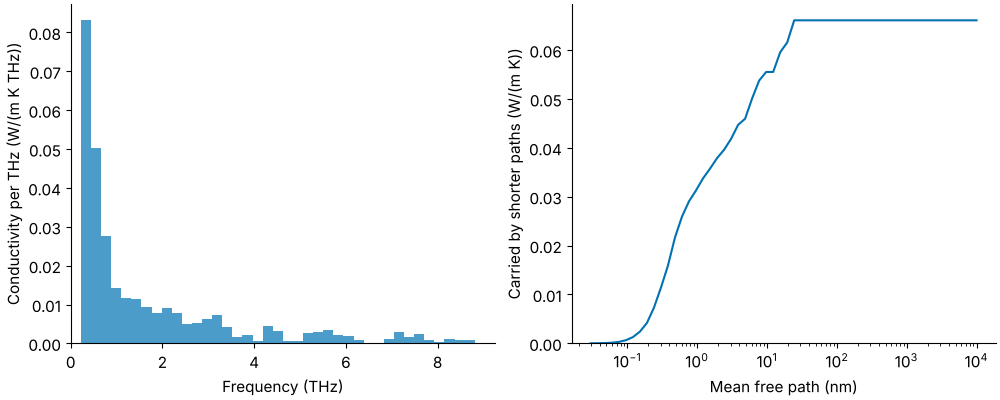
Which phonons of S2 carry the particle part of the conductivity at 300 K, by frequency (left) and accumulated over mean free path (right). Half of it comes from under 0.8 THz, and half from paths shorter than 1.1 nm.

Walls a distance L apart add a rate of about v/L to each mode. This is the mean conductivity with them, taking the terms between branches as unchanged, beside that of an isotopically pure crystal.

| T (K) | Large crystal | L = 10 nm | L = 30 nm | L = 100 nm | L = 1,000 nm | No isotopes |
| --- | --- | --- | --- | --- | --- | --- |
| 100 | 0.340 | 0.263 | 0.293 | 0.318 | 0.337 | 0.342 |
| 300 | 0.272 | 0.257 | 0.265 | 0.269 | 0.271 | 0.272 |
| 600 | 0.253 | 0.249 | 0.251 | 0.253 | 0.253 | 0.254 |

#### Convergence

At 300 K, as means over directions in W/(m K):

| Run | Wave vectors | Range of the constants (Å) | As particles | Between branches | Total |
| --- | --- | --- | --- | --- | --- |
| Main | 63 | 6.78 | 0.066 | 0.206 | 0.272 |
| Coarser mesh | 30 | 6.78 | 0.054 | 0.210 | 0.264 |
| Coarser mesh and shorter range | 30 | 5.58 | 0.055 | 0.210 | 0.264 |

The runs' differences give an error bar on the mean at 300 K. Where the finer mesh gives more, what a mesh misses is taken to go as its spacing.

| Source | Arithmetic | Change (W/(m K)) |
| --- | --- | --- |
| Mesh, carried on to an endless one | (0.272 − 0.264)/(∛(63/30) − 1) | 0.029 |
| Range of the constants | 0.264 − 0.264 | 0.000 |

The root of the sum of their squares is 0.029 W/(m K).

A finite mesh misses the longest sound waves, and relaxation times treat collisions that keep the crystal momentum as if they resisted the flow. Both tend to make the value too low, and leaving out four-phonon scattering and defects makes it too high.

### The polymorph's values

At 300 K the mean is 0.27 ± 0.03 W/(m K). That bar is the mean's alone, and covers the mesh and the range of the third-order constants, but those constants weren't tested against DFT for S2. It doesn't cover the harmonic supercell's size, four-phonon scattering, the shift of frequencies with temperature or defects, which may matter more.

At 300 K S2 conducts 0.299, 0.241 and 0.262 W/(m K) along its conventional axes a, b and c. Half of its particle part comes from mean free paths under 1.1 nm, and grains of 30 nm would bring the mean down to 0.265 W/(m K).

In S2 49% of the rms force at 600 K isn't harmonic, so its values at that temperature and above are rough. For Rb in S2 53% of the rms force isn't harmonic at 300 K, so that element's motion is rough from there. No separate long-range electric term is added to the phonons, so the splitting of longitudinal from transverse optical modes is missing at Γ and rough near it. The values are for a perfect crystal, and assume that the phase survives at each temperature.

The mesh misses the longest sound waves, which its part of the bar doesn't cover. In other structures that left the conductivity too low as a rule, most of all when cold. The Lorentzian lines also overstate the terms between branches, by up to 4% of the mean at 300 K in a rough test with damped oscillators, and by more when hot.



## Inelastic neutron scattering of polymorph S2

The phonons here are calculated in the learned interatomic potential that was used for the structure search.

A neutron that creates a phonon loses that phonon's energy, so the scattering at each momentum transfer Q maps the spectrum. For one mode of angular frequency ω and eigenvector e, the strength is |Σ b·exp(−Q·U·Q/2)·(Q·e)/√m|²·(n + 1)·ħ/(2ω). Σ runs over the primitive cell's N atoms, b is the natural element's coherent scattering length in pymatgen's table, U the atom's mean square displacement, m its mass and n the mode's occupation. The dynamical matrix is taken at Q with the atoms' positions in its phases, so e already holds the phase factor through which the atoms interfere. S(Q, E) is the sum of the strengths in an energy bin, averaged over the directions of Q, and divided by N and by the bin's width. Modes under 0.1 THz are left out.

### Polymorph S2

The phonons are the learned potential's, from a supercell of 224 atoms. In each of 40 shells of Q, 0.25 1/Å thick, 100 vectors were drawn at random. The table gives S(Q, E) in thousandths of fm² per meV and atom, averaged over ranges of Q in 1/Å. Empty rows are skipped. Below the optical modes the scattering comes from few of the vectors, and is the least sure. Warming fills the low modes, but its thermal factor also weakens every one-phonon line, so the warm spectrum can lie under the cold one at high energies.

| Energy (meV) | 20 K, Q 0 to 2 | 20 K, Q 2 to 4 | 20 K, Q 4 to 6 | 20 K, Q 6 to 8 | 20 K, Q 8 to 10 | 300 K, Q 2 to 10 |
| --- | --- | --- | --- | --- | --- | --- |
| 0.0 to 1.0 | 1.1 | 16.4 | 77.1 | 40.8 | 142.7 | 277.6 |
| 1.0 to 1.9 | 4.5 | 76.1 | 172.8 | 290.5 | 422.9 | 751.9 |
| 1.9 to 2.9 | 12.2 | 134.8 | 300.7 | 562.5 | 771.3 | 994.0 |
| 2.9 to 3.8 | 14.8 | 157.9 | 368.7 | 664.2 | 998.2 | 1010.4 |
| 3.8 to 4.8 | 14.2 | 152.4 | 347.9 | 620.0 | 917.5 | 833.0 |
| 4.8 to 5.7 | 12.0 | 103.7 | 248.0 | 463.0 | 667.0 | 532.6 |
| 5.7 to 6.7 | 9.9 | 89.3 | 217.8 | 393.1 | 550.1 | 415.9 |
| 6.7 to 7.6 | 11.8 | 97.2 | 250.2 | 431.0 | 620.1 | 416.9 |
| 7.6 to 8.6 | 10.8 | 85.8 | 214.3 | 380.6 | 550.0 | 340.0 |
| 8.6 to 9.5 | 8.7 | 70.9 | 173.1 | 315.6 | 449.3 | 267.2 |
| 9.5 to 10.5 | 7.7 | 60.3 | 162.0 | 274.4 | 408.3 | 222.3 |
| 10.5 to 11.4 | 9.4 | 69.5 | 176.2 | 304.6 | 462.9 | 231.4 |
| 11.4 to 12.4 | 7.3 | 53.4 | 140.9 | 247.1 | 369.1 | 188.8 |
| 12.4 to 13.3 | 4.5 | 37.4 | 99.5 | 164.7 | 249.9 | 131.0 |
| 13.3 to 14.3 | 4.5 | 37.8 | 101.2 | 168.0 | 247.6 | 128.7 |
| 14.3 to 15.2 | 3.1 | 22.7 | 62.6 | 110.0 | 162.6 | 80.0 |
| 15.2 to 16.2 | 2.0 | 15.1 | 39.3 | 69.7 | 103.4 | 49.6 |
| 16.2 to 17.1 | 0.3 | 1.9 | 5.2 | 7.8 | 14.3 | 6.0 |
| 17.1 to 18.1 | 2.7 | 16.2 | 46.6 | 84.2 | 120.8 | 55.6 |
| 18.1 to 19.0 | 1.6 | 9.2 | 26.4 | 45.4 | 68.8 | 30.7 |
| 19.0 to 20.0 | 0.7 | 4.5 | 10.4 | 19.2 | 32.2 | 13.1 |
| 20.0 to 20.9 | 2.5 | 8.5 | 22.5 | 42.5 | 67.5 | 27.4 |
| 20.9 to 21.9 | 1.2 | 4.6 | 14.3 | 21.6 | 40.0 | 15.4 |
| 21.9 to 22.8 | 1.1 | 5.2 | 13.0 | 29.5 | 37.9 | 15.9 |
| 22.8 to 23.8 | 1.6 | 8.6 | 19.7 | 37.7 | 58.5 | 22.5 |
| 23.8 to 24.7 | 1.6 | 9.6 | 24.6 | 42.0 | 63.0 | 20.6 |
| 24.7 to 25.7 | 2.5 | 15.2 | 37.0 | 71.9 | 99.3 | 29.6 |
| 25.7 to 26.6 | 1.4 | 8.8 | 22.4 | 36.0 | 57.3 | 17.1 |
| 27.6 to 28.5 | 1.4 | 7.0 | 16.7 | 32.2 | 49.1 | 17.0 |
| 28.5 to 29.5 | 1.6 | 8.9 | 20.6 | 39.5 | 49.6 | 19.7 |
| 29.5 to 30.4 | 1.7 | 7.9 | 22.3 | 38.5 | 54.0 | 16.8 |
| 30.4 to 31.4 | 2.8 | 9.9 | 30.6 | 56.2 | 81.2 | 21.6 |
| 31.4 to 32.4 | 2.0 | 10.2 | 26.5 | 46.9 | 71.2 | 21.5 |
| 32.4 to 33.3 | 0.4 | 2.3 | 4.9 | 9.7 | 14.9 | 5.0 |
| 33.3 to 34.3 | 1.8 | 9.2 | 23.7 | 44.0 | 62.0 | 21.2 |
| 34.3 to 35.2 | 2.0 | 10.1 | 28.8 | 51.6 | 72.9 | 24.8 |
| 35.2 to 36.2 | 1.5 | 7.4 | 19.5 | 37.7 | 54.1 | 17.4 |
| 36.2 to 37.1 | 0.2 | 0.9 | 2.4 | 4.4 | 6.4 | 2.1 |

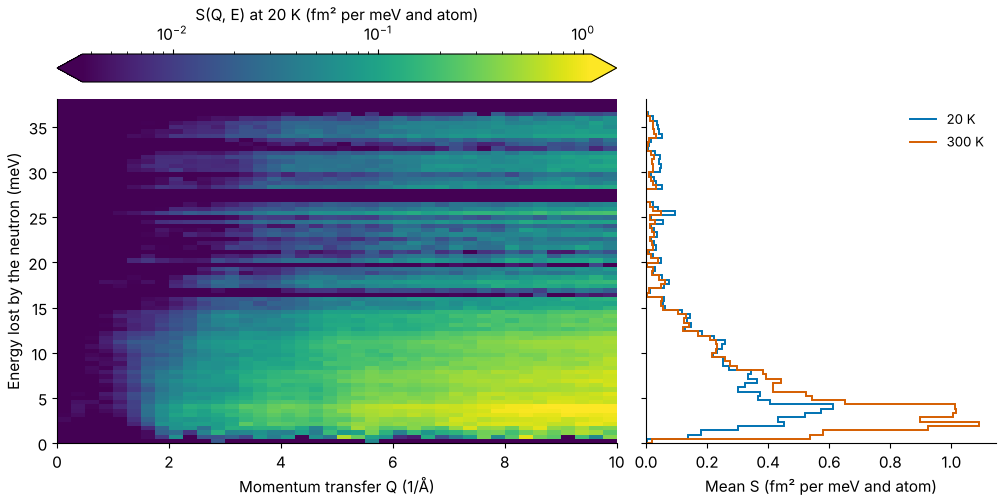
The coherent one-phonon scattering by a powder of S2 at 20 K (left, on a logarithmic scale), and its mean over Q from 2 to 10 1/Å at two temperatures (right). The speckle comes from sampling 100 vectors in each shell of Q.

These are the peaks of the mean spectrum at 20 K. A peak is a bin, 0.48 meV wide, that stands over three combined standard errors above the dip between it and any higher one. The search starts after the first bin that lies wholly above 0.1 THz, and at most the ten highest are listed.

| Energy (meV) | THz | S (fm² per meV and atom) | Standard error of S over ten batches of directions |
| --- | --- | --- | --- |
| 4.0 | 0.98 | 0.6140 | ±0.0092 |
| 6.9 | 1.67 | 0.3641 | ±0.0064 |
| 11.2 | 2.70 | 0.2570 | ±0.0043 |
| 13.1 | 3.16 | 0.1466 | ±0.0025 |
| 14.0 | 3.39 | 0.1443 | ±0.0018 |
| 17.8 | 4.31 | 0.0738 | ±0.0015 |
| 24.5 | 5.92 | 0.0540 | ±0.0014 |
| 25.5 | 6.15 | 0.0950 | ±0.0015 |
| 28.3 | 6.84 | 0.0525 | ±0.0017 |
| 34.0 | 8.23 | 0.0523 | ±0.0012 |

### Limits

As a test, six supercells were drawn from the harmonic phonons' own distribution of displacements, with zero-point motion. This is the rms force that the harmonic constants miss in them, as a share of the whole, at the first of 100, 300 and 600 K where it passes 40%. A large share need not shift an element's mean frequency much.

| T (K) | All atoms of S2 | Mg | Br | Rb | Au |
| --- | --- | --- | --- | --- | --- |
| 300 | 36% | 37% | 35% | 53% | 31% |
| 600 | 49% | 47% | 46% | 68% | 43% |

The bars cover the sampling alone. Incoherent scattering, absorption, scattering by several phonons and the modes' widths are left out, as is which Q and E an instrument can reach. In S2 49% of the rms force at 600 K isn't harmonic, so its values at that temperature and above are rough. For Rb in S2 53% of the rms force isn't harmonic at 300 K, so that element's motion is rough from there. No separate long-range electric term is added to the phonons, so the splitting of longitudinal from transverse optical modes is missing at Γ and rough near it.

## Powder patterns and thermal motion of polymorph S2

DFT here is VASP in r²SCAN+rVV10.

The phonons here are calculated in the learned interatomic potential that was used for the structure search.

A powder pattern is how a laboratory would recognise the phase. The lines' places follow from the cell by Bragg's law, λ = 2d sin θ, and their strengths from the structure factor F = Σ f·exp(−2π² g·U·g)·exp(2πi g·r), summed over the atoms. Here g is the reciprocal vector of length 1/d, r an atom's place, U its tensor of mean square displacements, and f its scattering strength. For X-rays f starts at the atomic number and falls with sin θ/λ, and for neutrons it's a fixed length, which doesn't grow with the atomic number. Both come from standard tables for neutral, natural atoms. The wavelength is set to λ = 1.5406 Å (copper Kα₁) throughout.

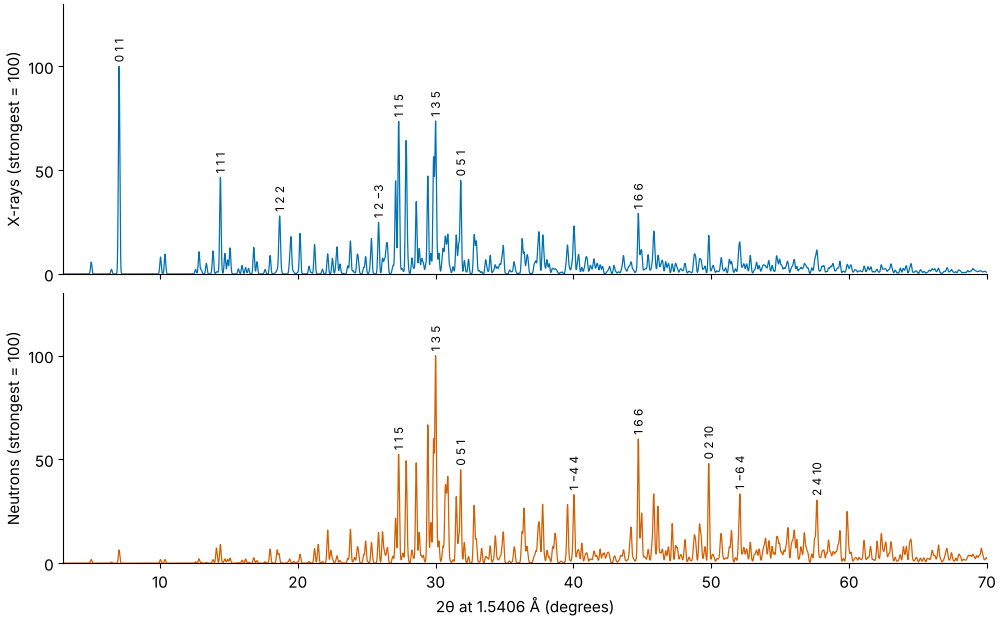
The calculated powder pattern of S2, for X-rays (top) and neutrons (bottom). Lines are given a full width of 0.12°, and some strong peaks are labelled, in the conventional cell of S2, by the reflection that adds the most at their top.

### Polymorph S2

DFT's static cell, in P-1, has a = 6.834, b = 14.017 and c = 18.085 Å, with α = 74.1°, β = 88.3° and γ = 87.7°. The thermal strain comes from the learned potential's phonons in twelve strained cells. To first order it is the elastic compliance times Σ E·γ/V, where E is a mode's energy with its zero-point part, γ its Grüneisen tensor and V the volume. At 300 K that gives 0.93%, 1.05% and 1.17% along a, b and c. The cell then has a = 6.897, b = 14.164 and c = 18.296 Å, with α = 74.2°, β = 88.6° and γ = 87.7°, which is 3.2% larger in volume. The fractional coordinates are left as DFT's.

#### Thermal motion

An atom of mass m has U = Σ E·e·e*/(m·ω²), averaged over the mesh's wave vectors and summed over the branches, where E is a mode's energy with its zero-point part and e the atom's part of its eigenvector. These come from the learned potential's harmonic phonons, on a mesh of 12×6×4. A finite mesh misses a little of the longest waves' motion. At 300 K the distinct sites have the following, in Å², with B = 8π²U for the mean.

| Element and Wyckoff letter | x | y | z | Least U | Middle | Greatest | Mean U | B |
| --- | --- | --- | --- | --- | --- | --- | --- | --- |
| Mg i | 0.2647 | 0.0033 | 0.4466 | 0.0166 | 0.0193 | 0.0217 | 0.0192 | 1.52 |
| Mg i | 0.7506 | 0.2431 | 0.3050 | 0.0168 | 0.0196 | 0.0223 | 0.0195 | 1.54 |
| Mg i | 0.7375 | 0.4950 | 0.0521 | 0.0173 | 0.0203 | 0.0236 | 0.0204 | 1.61 |
| Mg i | 0.2353 | 0.2524 | 0.2007 | 0.0164 | 0.0202 | 0.0249 | 0.0205 | 1.62 |
| Br i | 0.1216 | 0.8889 | 0.3678 | 0.0183 | 0.0259 | 0.0365 | 0.0269 | 2.13 |
| Br i | 0.5557 | 0.3579 | 0.3845 | 0.0182 | 0.0262 | 0.0413 | 0.0286 | 2.26 |
| Br i | 0.8600 | 0.5801 | 0.1574 | 0.0186 | 0.0251 | 0.0366 | 0.0268 | 2.11 |
| Br i | 0.3908 | 0.1550 | 0.1059 | 0.0182 | 0.0284 | 0.0503 | 0.0323 | 2.55 |
| Br i | 0.8517 | 0.4515 | 0.5932 | 0.0228 | 0.0269 | 0.0361 | 0.0286 | 2.26 |
| Br i | 0.1826 | 0.8156 | 0.1789 | 0.0266 | 0.0335 | 0.0675 | 0.0425 | 3.36 |
| Br i | 0.2977 | 0.0698 | 0.9350 | 0.0219 | 0.0399 | 0.0673 | 0.0430 | 3.40 |
| Br i | 0.6725 | 0.6720 | 0.3388 | 0.0267 | 0.0323 | 0.0510 | 0.0367 | 2.89 |
| Br i | 0.4310 | 0.1290 | 0.3183 | 0.0140 | 0.0169 | 0.0345 | 0.0218 | 1.72 |
| Br i | 0.9238 | 0.1147 | 0.4288 | 0.0133 | 0.0164 | 0.0284 | 0.0194 | 1.53 |
| Br i | 0.5590 | 0.3604 | 0.1812 | 0.0136 | 0.0162 | 0.0251 | 0.0183 | 1.44 |
| Br i | 0.0690 | 0.3818 | 0.0661 | 0.0144 | 0.0169 | 0.0291 | 0.0202 | 1.59 |
| Br i | 0.4117 | 0.6047 | 0.0348 | 0.0168 | 0.0190 | 0.0261 | 0.0206 | 1.63 |
| Br i | 0.9408 | 0.6474 | 0.7134 | 0.0167 | 0.0201 | 0.0242 | 0.0203 | 1.60 |
| Br i | 0.5945 | 0.9001 | 0.4641 | 0.0147 | 0.0181 | 0.0322 | 0.0217 | 1.71 |
| Br i | 0.0754 | 0.8547 | 0.7845 | 0.0158 | 0.0201 | 0.0278 | 0.0212 | 1.68 |
| Rb i | 0.6327 | 0.4316 | 0.7655 | 0.0242 | 0.0315 | 0.0438 | 0.0332 | 2.62 |
| Rb i | 0.1376 | 0.8300 | 0.9812 | 0.0279 | 0.0331 | 0.0551 | 0.0387 | 3.06 |
| Rb i | 0.2850 | 0.0765 | 0.7445 | 0.0257 | 0.0302 | 0.0834 | 0.0464 | 3.67 |
| Rb i | 0.8695 | 0.6948 | 0.5068 | 0.0197 | 0.0316 | 0.0418 | 0.0310 | 2.45 |
| Au i | 0.6732 | 0.4069 | 0.4942 | 0.0241 | 0.0287 | 0.0332 | 0.0287 | 2.27 |
| Au i | 0.3809 | 0.7636 | 0.3648 | 0.0232 | 0.0280 | 0.0332 | 0.0281 | 2.22 |
| Au i | 0.2775 | 0.9858 | 0.1434 | 0.0237 | 0.0286 | 0.0397 | 0.0306 | 2.42 |
| Au i | 0.7646 | 0.7539 | 0.1129 | 0.0218 | 0.0301 | 0.0355 | 0.0291 | 2.30 |

| T (K) | Mean U of Mg | Mean U of Br | Mean U of Rb | Mean U of Au |
| --- | --- | --- | --- | --- |
| 0 | 0.0041 | 0.0029 | 0.0036 | 0.0021 |
| 100 | 0.0079 | 0.0094 | 0.0129 | 0.0099 |
| 200 | 0.0137 | 0.0180 | 0.0250 | 0.0195 |
| 300 | 0.0199 | 0.0268 | 0.0373 | 0.0291 |
| 400 | 0.0262 | 0.0356 | 0.0497 | 0.0388 |
| 600 | 0.0390 | 0.0534 | 0.0744 | 0.0582 |
| 900 | 0.0583 | 0.0800 | 0.1116 | 0.0872 |

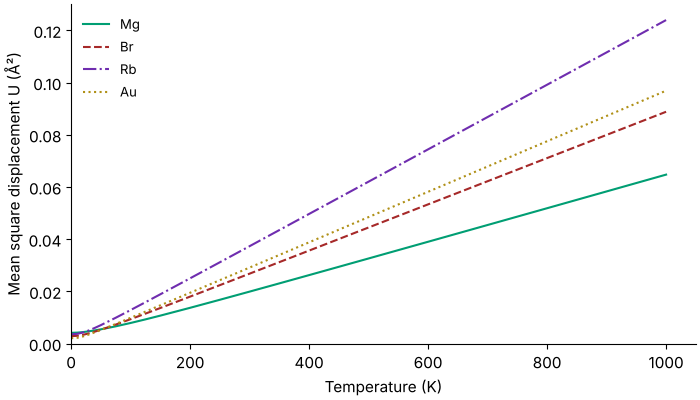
The harmonic mean square displacement along one direction in S2, averaged over directions and over each element's atoms. What remains at 0 K is zero-point motion.

#### The strongest X-ray line, worked through

For 0 1 1, d = 12.5497 Å, so 2θ = 7.04° and sin θ/λ = 0.0398 per Å. Each element's sum is over its atoms in the calculated cell of 56, and holds their phases and thermal factors.

| Element | f (electrons) | Sum, real part | Imaginary part |
| --- | --- | --- | --- |
| Mg | 11.68 | −7.618 | 0.000 |
| Br | 34.54 | −5.350 | 0.000 |
| Rb | 36.31 | 2.850 | 0.000 |
| Au | 78.30 | 5.707 | 0.000 |

Adding f times each sum gives |F| = 276.6 electrons. The line's strength is |F|² times the number of equivalent reflections, 2, times the Lorentz and polarisation factor (1 + cos²2θ)/(sin²θ·cos θ) = 527.9. Neutrons have the same form without the factor 1 + cos²2θ.

#### Lines

From 2θ = 3.1° to 70°, 641 distinct reflections reach 1% of the strongest for X-rays or for neutrons. These are the 150 strongest. Reflections that overlap are listed apart.

| h k l | d (Å) | 2θ (°) | Equivalents | X-ray F (electrons) | X-ray strength (strongest = 100) | Neutron F (fm) | Neutron strength (strongest = 100) |
| --- | --- | --- | --- | --- | --- | --- | --- |
| 0 1 1 | 12.5497 | 7.04 | 2 | 276.6 | 100.0 | 13.6 | 8.9 |
| 0 0 2 | 8.8003 | 10.04 | 2 | 112.9 | 8.1 | 10.1 | 2.4 |
| 0 1 2 | 8.5239 | 10.37 | 2 | 126.1 | 9.5 | 10.4 | 2.4 |
| 1 0 0 | 6.8912 | 12.84 | 2 | 165.7 | 10.7 | 14.0 | 2.9 |
| 1 0 −1 | 6.3876 | 13.85 | 2 | 181.6 | 11.0 | 13.6 | 2.3 |
| 0 2 2 | 6.2748 | 14.10 | 2 | 50.5 | 0.8 | 28.9 | 10.2 |
| 1 1 1 | 6.1507 | 14.39 | 2 | 387.8 | 46.4 | 32.7 | 12.6 |
| 0 1 3 | 6.0157 | 14.71 | 2 | 182.6 | 9.8 | 16.0 | 2.9 |
| −1 1 1 | 5.9359 | 14.91 | 2 | 152.8 | 6.7 | 15.3 | 2.5 |
| 0 0 3 | 5.8669 | 15.09 | 2 | 211.2 | 12.5 | 17.8 | 3.4 |
| −1 1 2 | 5.2691 | 16.81 | 2 | 238.8 | 12.8 | 20.5 | 3.6 |
| 0 2 3 | 5.1990 | 17.04 | 2 | 164.0 | 5.9 | 14.2 | 1.7 |
| 0 1 −3 | 4.9233 | 18.00 | 2 | 197.3 | 7.6 | 32.5 | 8.0 |
| 0 2 −2 | 4.7912 | 18.50 | 2 | 87.7 | 1.4 | 35.0 | 8.7 |
| 1 −1 2 | 4.7562 | 18.64 | 2 | 243.7 | 10.8 | 29.3 | 6.0 |
| 1 2 2 | 4.7400 | 18.71 | 2 | 346.8 | 21.7 | 1.9 | 0.0 |
| −1 2 2 | 4.5453 | 19.51 | 2 | 313.6 | 16.2 | 1.8 | 0.0 |
| 1 −2 1 | 4.3992 | 20.17 | 2 | 297.3 | 13.6 | 30.7 | 5.7 |
| 0 3 3 | 4.1832 | 21.22 | 2 | 319.6 | 14.2 | 42.2 | 9.7 |
| 0 3 −1 | 4.1322 | 21.49 | 2 | 8.9 | 0.0 | 48.6 | 12.6 |
| 1 1 −3 | 4.0085 | 22.16 | 2 | 206.0 | 5.4 | 49.2 | 12.2 |
| 1 −1 3 | 4.0034 | 22.19 | 2 | 193.1 | 4.7 | 46.8 | 11.0 |
| 1 2 −2 | 3.9663 | 22.40 | 2 | 12.4 | 0.0 | 41.2 | 8.4 |
| 0 2 −3 | 3.9454 | 22.52 | 2 | 246.7 | 7.5 | 24.3 | 2.9 |
| 0 1 −4 | 3.8889 | 22.85 | 2 | 240.8 | 6.9 | 13.9 | 0.9 |
| 1 0 4 | 3.7316 | 23.83 | 2 | 207.1 | 4.7 | 57.6 | 14.5 |
| 1 −3 0 | 3.7311 | 23.83 | 2 | 285.0 | 8.9 | 38.2 | 6.4 |
| 0 1 5 | 3.6578 | 24.31 | 2 | 272.3 | 7.8 | 45.6 | 8.7 |
| 1 3 3 | 3.6447 | 24.40 | 2 | 227.9 | 5.4 | 41.0 | 7.0 |
| −1 2 4 | 3.5690 | 24.93 | 2 | 288.8 | 8.3 | 60.8 | 14.8 |
| −1 3 3 | 3.5110 | 25.35 | 2 | 413.0 | 16.3 | 59.1 | 13.6 |
| 2 0 0 | 3.4456 | 25.84 | 2 | 279.5 | 7.2 | 48.4 | 8.8 |
| 1 2 −3 | 3.4407 | 25.87 | 2 | 455.1 | 19.0 | 59.5 | 13.2 |
| 0 4 0 | 3.4046 | 26.15 | 2 | 284.9 | 7.3 | 74.7 | 20.4 |
| 2 1 0 | 3.3687 | 26.44 | 2 | 258.9 | 5.9 | 25.0 | 2.2 |
| 2 1 1 | 3.3590 | 26.51 | 2 | 363.2 | 11.5 | 51.4 | 9.4 |
| −2 1 1 | 3.2875 | 27.10 | 2 | 734.4 | 44.9 | 94.1 | 30.2 |
| 1 1 5 | 3.2628 | 27.31 | 2 | 836.0 | 57.2 | 134.2 | 60.6 |
| 1 3 −2 | 3.2562 | 27.37 | 2 | 555.4 | 25.1 | 76.5 | 19.6 |
| −1 1 5 | 3.1998 | 27.86 | 2 | 778.2 | 47.5 | 132.0 | 56.4 |
| 1 2 5 | 3.1943 | 27.91 | 2 | 396.1 | 12.3 | 52.7 | 9.0 |
| 1 0 5 | 3.1522 | 28.29 | 2 | 306.5 | 7.1 | 46.6 | 6.8 |
| 2 2 0 | 3.1190 | 28.60 | 2 | 656.5 | 32.0 | 146.1 | 65.8 |
| 1 4 0 | 3.0960 | 28.81 | 2 | 400.8 | 11.7 | 81.0 | 19.9 |
| 2 −2 0 | 3.0317 | 29.44 | 2 | 816.2 | 46.5 | 176.2 | 90.5 |
| 1 −4 0 | 3.0106 | 29.65 | 2 | 359.7 | 8.9 | 85.5 | 21.1 |
| 0 2 6 | 3.0078 | 29.68 | 2 | 116.3 | 0.9 | 48.7 | 6.8 |
| 1 2 −4 | 2.9903 | 29.86 | 2 | 856.6 | 49.7 | 167.5 | 79.7 |
| 1 3 5 | 2.9767 | 30.00 | 2 | 919.3 | 56.6 | 188.5 | 100.0 |
| 1 −2 4 | 2.9742 | 30.02 | 2 | 435.7 | 12.7 | 111.2 | 34.7 |
| −2 2 2 | 2.9680 | 30.09 | 2 | 409.8 | 11.2 | 83.2 | 19.4 |
| −2 1 3 | 2.9526 | 30.25 | 2 | 271.8 | 4.9 | 58.7 | 9.6 |
| 2 2 3 | 2.9250 | 30.54 | 2 | 273.8 | 4.8 | 46.5 | 5.9 |
| 1 −1 5 | 2.9094 | 30.71 | 2 | 495.3 | 15.6 | 129.8 | 45.4 |
| 1 1 −5 | 2.9004 | 30.80 | 2 | 349.5 | 7.7 | 100.6 | 27.1 |
| −1 3 5 | 2.8916 | 30.90 | 2 | 526.8 | 17.4 | 140.0 | 52.2 |
| 2 3 1 | 2.8372 | 31.51 | 2 | 524.4 | 16.6 | 127.7 | 41.9 |
| −2 2 3 | 2.8220 | 31.68 | 2 | 422.7 | 10.6 | 71.7 | 13.1 |
| 0 5 1 | 2.8097 | 31.82 | 2 | 815.4 | 39.2 | 150.3 | 56.9 |
| 1 2 6 | 2.7869 | 32.09 | 2 | 321.4 | 6.0 | 73.7 | 13.5 |
| −1 1 6 | 2.7615 | 32.39 | 2 | 352.7 | 7.1 | 42.8 | 4.5 |
| −2 3 1 | 2.7305 | 32.77 | 2 | 302.5 | 5.1 | 75.7 | 13.7 |
| −1 2 6 | 2.7274 | 32.81 | 2 | 452.0 | 11.3 | 105.6 | 26.6 |
| 2 3 3 | 2.7163 | 32.95 | 2 | 437.6 | 10.5 | 68.6 | 11.1 |
| 2 3 −1 | 2.6847 | 33.35 | 2 | 141.3 | 1.1 | 65.2 | 9.8 |
| 1 5 1 | 2.6375 | 33.96 | 2 | 395.8 | 8.0 | 69.5 | 10.8 |
| 2 −3 1 | 2.6095 | 34.34 | 2 | 202.6 | 2.1 | 87.6 | 16.8 |
| 2 3 4 | 2.5745 | 34.82 | 2 | 320.9 | 5.0 | 60.3 | 7.8 |
| −1 5 1 | 2.5674 | 34.92 | 2 | 504.0 | 12.3 | 95.3 | 19.2 |
| 0 3 −5 | 2.4747 | 36.27 | 2 | 413.4 | 7.6 | 77.1 | 11.8 |
| −2 3 4 | 2.4735 | 36.29 | 2 | 456.8 | 9.3 | 63.9 | 8.1 |
| 2 4 0 | 2.4656 | 36.41 | 2 | 380.0 | 6.4 | 108.0 | 22.9 |
| 1 4 6 | 2.4640 | 36.43 | 2 | 224.7 | 2.2 | 70.0 | 9.6 |
| 1 1 7 | 2.4513 | 36.63 | 2 | 374.0 | 6.1 | 64.7 | 8.1 |
| −1 4 6 | 2.4015 | 37.42 | 2 | 460.6 | 8.8 | 91.1 | 15.5 |
| 0 4 −4 | 2.3956 | 37.51 | 2 | 568.8 | 13.3 | 89.3 | 14.9 |
| 1 5 5 | 2.3910 | 37.59 | 2 | 53.7 | 0.1 | 61.6 | 7.0 |
| 1 3 7 | 2.3819 | 37.74 | 2 | 150.1 | 0.9 | 56.6 | 5.9 |
| 2 −4 0 | 2.3803 | 37.76 | 2 | 546.6 | 12.1 | 124.2 | 28.3 |
| 2 −2 4 | 2.3781 | 37.80 | 2 | 356.4 | 5.1 | 62.8 | 7.2 |
| 0 1 −7 | 2.3606 | 38.09 | 2 | 370.8 | 5.5 | 58.3 | 6.1 |
| 1 3 −5 | 2.3363 | 38.50 | 2 | 33.6 | 0.0 | 67.7 | 8.1 |
| −1 5 5 | 2.3271 | 38.66 | 2 | 213.7 | 1.8 | 96.2 | 16.3 |
| 1 −3 5 | 2.3220 | 38.75 | 2 | 17.3 | 0.0 | 76.9 | 10.4 |
| 1 4 −4 | 2.2751 | 39.58 | 2 | 506.2 | 9.4 | 142.4 | 34.3 |
| 1 −4 4 | 2.2507 | 40.03 | 2 | 607.4 | 13.2 | 139.5 | 32.2 |
| 0 5 −3 | 2.2479 | 40.08 | 2 | 442.9 | 7.0 | 74.9 | 9.3 |
| 2 5 1 | 2.2197 | 40.61 | 2 | 270.3 | 2.5 | 90.8 | 13.3 |
| 1 5 −3 | 2.1522 | 41.94 | 2 | 281.4 | 2.5 | 71.1 | 7.7 |
| −2 5 1 | 2.1376 | 42.24 | 2 | 36.2 | 0.0 | 65.7 | 6.5 |
| 3 2 4 | 2.0524 | 44.09 | 2 | 307.9 | 2.7 | 76.5 | 8.2 |
| 3 0 4 | 2.0477 | 44.19 | 2 | 417.2 | 5.0 | 121.3 | 20.4 |
| 1 6 6 | 2.0253 | 44.71 | 2 | 796.7 | 17.7 | 178.1 | 43.2 |
| 3 0 −4 | 2.0251 | 44.71 | 2 | 630.3 | 11.1 | 171.9 | 40.2 |
| 0 7 3 | 2.0180 | 44.88 | 2 | 440.6 | 5.4 | 89.7 | 10.9 |
| 0 1 9 | 2.0144 | 44.96 | 2 | 567.8 | 8.9 | 148.7 | 29.8 |
| 2 6 2 | 1.9838 | 45.70 | 2 | 122.1 | 0.4 | 68.0 | 6.1 |
| −1 6 6 | 1.9784 | 45.83 | 2 | 703.6 | 13.0 | 164.2 | 35.2 |
| 3 1 5 | 1.9662 | 46.13 | 2 | 480.0 | 6.0 | 167.4 | 36.1 |
| 2 −1 7 | 1.9534 | 46.45 | 2 | 415.7 | 4.4 | 71.0 | 6.4 |
| 3 0 5 | 1.9358 | 46.90 | 2 | 288.1 | 2.1 | 71.7 | 6.5 |
| −3 1 5 | 1.9250 | 47.18 | 2 | 346.0 | 3.0 | 136.4 | 23.1 |
| −1 7 3 | 1.9155 | 47.42 | 2 | 373.0 | 3.4 | 86.5 | 9.2 |
| −2 6 2 | 1.9108 | 47.55 | 2 | 245.3 | 1.5 | 77.6 | 7.4 |
| 1 7 5 | 1.8894 | 48.12 | 2 | 350.6 | 2.9 | 94.9 | 10.8 |
| 2 −6 0 | 1.8655 | 48.78 | 2 | 477.8 | 5.2 | 104.3 | 12.8 |
| 2 −5 3 | 1.8624 | 48.86 | 2 | 445.1 | 4.5 | 85.1 | 8.5 |
| 3 2 6 | 1.8521 | 49.15 | 2 | 422.9 | 4.0 | 128.8 | 19.2 |
| −1 7 5 | 1.8479 | 49.27 | 2 | 346.6 | 2.7 | 95.1 | 10.4 |
| 0 2 10 | 1.8289 | 49.82 | 2 | 806.6 | 14.2 | 228.3 | 59.0 |
| 1 7 −1 | 1.8277 | 49.85 | 2 | 362.5 | 2.9 | 76.3 | 6.6 |
| −3 2 6 | 1.8002 | 50.67 | 2 | 303.2 | 1.9 | 90.3 | 9.0 |
| 1 −7 1 | 1.7978 | 50.74 | 2 | 531.0 | 5.9 | 109.6 | 13.2 |
| 3 −2 5 | 1.7799 | 51.29 | 2 | 433.2 | 3.8 | 76.5 | 6.3 |
| 1 6 −4 | 1.7742 | 51.47 | 2 | 414.9 | 3.5 | 123.2 | 16.3 |
| 2 7 1 | 1.7546 | 52.08 | 2 | 375.2 | 2.8 | 124.5 | 16.3 |
| 1 −6 4 | 1.7544 | 52.09 | 2 | 570.4 | 6.4 | 147.1 | 22.7 |
| 3 5 5 | 1.7312 | 52.84 | 2 | 545.2 | 5.7 | 92.9 | 8.9 |
| −2 7 1 | 1.6983 | 53.95 | 2 | 307.4 | 1.7 | 111.2 | 12.3 |
| 4 −1 1 | 1.6905 | 54.22 | 2 | 307.8 | 1.7 | 86.2 | 7.3 |
| 4 2 0 | 1.6843 | 54.43 | 2 | 288.4 | 1.5 | 82.6 | 6.7 |
| 3 −3 5 | 1.6755 | 54.74 | 2 | 548.5 | 5.3 | 100.2 | 9.7 |
| 3 4 −4 | 1.6726 | 54.84 | 2 | 352.1 | 2.2 | 83.6 | 6.8 |
| −3 5 5 | 1.6601 | 55.29 | 2 | 326.9 | 1.8 | 81.2 | 6.3 |
| 1 8 6 | 1.6529 | 55.55 | 2 | 389.0 | 2.6 | 115.6 | 12.7 |
| 3 −1 7 | 1.6517 | 55.60 | 2 | 322.8 | 1.8 | 80.4 | 6.1 |
| 2 −1 9 | 1.6462 | 55.80 | 2 | 350.2 | 2.1 | 98.8 | 9.2 |
| −4 2 2 | 1.6437 | 55.89 | 2 | 274.2 | 1.3 | 83.1 | 6.5 |
| 0 3 −9 | 1.6411 | 55.99 | 2 | 346.2 | 2.0 | 87.0 | 7.1 |
| 4 3 1 | 1.6396 | 56.04 | 2 | 411.6 | 2.8 | 103.3 | 10.0 |
| 2 1 −9 | 1.6351 | 56.21 | 2 | 423.9 | 3.0 | 127.1 | 15.0 |
| −1 8 6 | 1.6207 | 56.76 | 2 | 431.2 | 3.0 | 122.2 | 13.7 |
| −4 3 1 | 1.5977 | 57.65 | 2 | 468.8 | 3.4 | 103.8 | 9.6 |
| 2 4 10 | 1.5972 | 57.67 | 2 | 539.3 | 4.5 | 161.3 | 23.2 |
| 2 8 2 | 1.5952 | 57.75 | 2 | 384.7 | 2.3 | 89.3 | 7.1 |
| 2 5 −6 | 1.5841 | 58.19 | 2 | 449.3 | 3.1 | 86.9 | 6.7 |
| 2 0 10 | 1.5761 | 58.52 | 2 | 388.6 | 2.3 | 122.4 | 13.1 |
| −2 4 10 | 1.5561 | 59.34 | 2 | 562.4 | 4.6 | 152.8 | 20.0 |
| 0 9 1 | 1.5439 | 59.86 | 2 | 440.0 | 2.8 | 187.9 | 29.8 |
| 0 1 −11 | 1.5413 | 59.97 | 2 | 213.1 | 0.6 | 92.3 | 7.2 |
| 4 −4 0 | 1.5159 | 61.08 | 2 | 378.7 | 2.0 | 113.1 | 10.5 |
| 4 5 1 | 1.4945 | 62.05 | 2 | 233.1 | 0.7 | 108.4 | 9.4 |
| 2 6 10 | 1.4883 | 62.34 | 2 | 427.9 | 2.4 | 118.7 | 11.2 |
| 2 −3 9 | 1.4808 | 62.69 | 2 | 311.5 | 1.3 | 110.4 | 9.6 |
| 1 3 −10 | 1.4736 | 63.03 | 2 | 434.5 | 2.4 | 88.1 | 6.1 |
| 2 −5 7 | 1.4727 | 63.07 | 2 | 356.4 | 1.6 | 87.7 | 6.0 |
| 2 2 −10 | 1.4502 | 64.17 | 2 | 279.4 | 1.0 | 88.3 | 5.9 |
| −2 6 10 | 1.4458 | 64.39 | 2 | 347.7 | 1.5 | 112.3 | 9.6 |
| 0 7 11 | 1.4434 | 64.51 | 2 | 587.4 | 4.2 | 116.4 | 10.2 |
| 0 10 2 | 1.4049 | 66.50 | 2 | 311.8 | 1.1 | 101.9 | 7.5 |

### Limits

As a test, six supercells were drawn from the harmonic phonons' own distribution of displacements, with zero-point motion. This is the rms force that the harmonic constants miss in them, as a share of the whole, at the first of 100, 300 and 600 K where it passes 40%. A large share need not shift an element's mean frequency much.

| T (K) | All atoms of S2 | Mg | Br | Rb | Au |
| --- | --- | --- | --- | --- | --- |
| 300 | 36% | 37% | 35% | 53% | 31% |
| 600 | 49% | 47% | 46% | 68% | 43% |

Texture, absorption, anomalous scattering and diffuse scattering are left out. In S2 49% of the rms force at 600 K isn't harmonic, so its values at that temperature and above are rough. For Rb in S2 53% of the rms force isn't harmonic at 300 K, so that element's motion is rough from there. No separate long-range electric term is added to the phonons, so the splitting of longitudinal from transverse optical modes is missing at Γ and rough near it.

## Local structure and the atoms' vibrations of polymorph S2

The phonons here are calculated in the learned interatomic potential that was used for the structure search.

Total scattering and X-ray absorption fine structure see distances between atoms, blurred by vibration. Neighbours tend to move together, so the blur is less than their separate motions would give. For two atoms joined by the unit vector d, the mean square relative displacement is σ² = d·U₁·d + d·U₂·d − 2⟨(d·u₁)(d·u₂)⟩, where U is an atom's own mean square displacement and the last term is summed over all the phonons with their phases.

### Polymorph S2

The phonons are the learned potential's, from a supercell of 224 atoms and a mesh of 12×6×4 wave vectors. Distances are those of its static structure, with no thermal expansion.

#### Near contacts

Each row is a set of contacts that symmetry makes equal, in the first shell of its two elements. Two elements are listed if their shortest distance is within 1.25 times the larger of their nearest-neighbour distances. A shell ends at the widest gap in their distances that begins within 1.35 times the shortest. σ² is in Å². The last column is the share of the two atoms' separate motion at 300 K that their moving together removes.

| Pair | Length (Å) | In the primitive cell | σ² at 20 K | σ² at 100 K | σ² at 200 K | σ² at 300 K | σ² at 450 K | σ² at 600 K | Correlation |
| --- | --- | --- | --- | --- | --- | --- | --- | --- | --- |
| Mg–Br | 2.589 | 2 | 0.0038 | 0.0043 | 0.0061 | 0.0083 | 0.0119 | 0.0156 | 77% |
| Mg–Br | 2.595 | 2 | 0.0038 | 0.0044 | 0.0063 | 0.0087 | 0.0124 | 0.0163 | 78% |
| Mg–Br | 2.599 | 2 | 0.0039 | 0.0045 | 0.0063 | 0.0086 | 0.0123 | 0.0162 | 73% |
| Mg–Br | 2.607 | 2 | 0.0039 | 0.0045 | 0.0065 | 0.0088 | 0.0127 | 0.0166 | 73% |
| Mg–Br | 2.610 | 2 | 0.0040 | 0.0047 | 0.0067 | 0.0092 | 0.0132 | 0.0173 | 78% |
| Mg–Br | 2.610 | 2 | 0.0040 | 0.0046 | 0.0067 | 0.0092 | 0.0132 | 0.0173 | 76% |
| Mg–Br | 2.612 | 2 | 0.0041 | 0.0047 | 0.0068 | 0.0094 | 0.0135 | 0.0177 | 73% |
| Mg–Br | 2.622 | 2 | 0.0041 | 0.0048 | 0.0069 | 0.0096 | 0.0138 | 0.0181 | 73% |
| Mg–Br | 2.634 | 2 | 0.0040 | 0.0048 | 0.0070 | 0.0096 | 0.0139 | 0.0182 | 75% |
| Mg–Br | 2.642 | 2 | 0.0040 | 0.0049 | 0.0071 | 0.0098 | 0.0142 | 0.0186 | 74% |
| Mg–Br | 2.660 | 2 | 0.0042 | 0.0052 | 0.0078 | 0.0109 | 0.0158 | 0.0208 | 73% |
| Mg–Br | 2.677 | 2 | 0.0045 | 0.0056 | 0.0086 | 0.0121 | 0.0176 | 0.0231 | 62% |
| Mg–Br | 2.683 | 2 | 0.0046 | 0.0058 | 0.0089 | 0.0125 | 0.0181 | 0.0239 | 63% |
| Mg–Br | 2.687 | 2 | 0.0052 | 0.0064 | 0.0100 | 0.0142 | 0.0206 | 0.0273 | 65% |
| Mg–Br | 2.693 | 2 | 0.0053 | 0.0066 | 0.0103 | 0.0146 | 0.0213 | 0.0281 | 63% |
| Mg–Br | 2.698 | 2 | 0.0045 | 0.0060 | 0.0092 | 0.0130 | 0.0190 | 0.0250 | 67% |
| Mg–Br | 2.717 | 2 | 0.0048 | 0.0064 | 0.0100 | 0.0141 | 0.0206 | 0.0272 | 57% |
| Mg–Br | 2.718 | 2 | 0.0049 | 0.0065 | 0.0103 | 0.0146 | 0.0214 | 0.0282 | 59% |
| Mg–Br | 2.719 | 2 | 0.0052 | 0.0067 | 0.0107 | 0.0151 | 0.0221 | 0.0292 | 54% |
| Mg–Br | 2.722 | 2 | 0.0052 | 0.0067 | 0.0106 | 0.0150 | 0.0220 | 0.0290 | 56% |
| Mg–Br | 2.726 | 2 | 0.0053 | 0.0069 | 0.0110 | 0.0157 | 0.0229 | 0.0303 | 57% |
| Mg–Br | 2.738 | 2 | 0.0055 | 0.0072 | 0.0116 | 0.0165 | 0.0242 | 0.0320 | 54% |
| Mg–Br | 2.840 | 2 | 0.0067 | 0.0106 | 0.0183 | 0.0265 | 0.0392 | 0.0519 | 30% |
| Mg–Br | 2.841 | 2 | 0.0067 | 0.0104 | 0.0179 | 0.0260 | 0.0384 | 0.0509 | 35% |
| Rb–Br | 3.264 | 2 | 0.0034 | 0.0055 | 0.0097 | 0.0142 | 0.0210 | 0.0279 | 60% |
| Rb–Br | 3.333 | 2 | 0.0040 | 0.0073 | 0.0133 | 0.0195 | 0.0290 | 0.0385 | 57% |
| Rb–Br | 3.341 | 2 | 0.0042 | 0.0073 | 0.0132 | 0.0194 | 0.0289 | 0.0384 | 63% |
| Rb–Br | 3.360 | 2 | 0.0041 | 0.0074 | 0.0135 | 0.0198 | 0.0295 | 0.0392 | 59% |
| Rb–Br | 3.373 | 2 | 0.0043 | 0.0083 | 0.0152 | 0.0225 | 0.0334 | 0.0445 | 59% |
| Rb–Br | 3.397 | 2 | 0.0047 | 0.0091 | 0.0168 | 0.0248 | 0.0369 | 0.0490 | 70% |
| Rb–Br | 3.414 | 2 | 0.0046 | 0.0089 | 0.0164 | 0.0243 | 0.0361 | 0.0481 | 58% |
| Rb–Br | 3.417 | 2 | 0.0049 | 0.0110 | 0.0206 | 0.0305 | 0.0455 | 0.0605 | 59% |
| Rb–Br | 3.422 | 2 | 0.0049 | 0.0098 | 0.0181 | 0.0268 | 0.0400 | 0.0531 | 63% |
| Rb–Br | 3.438 | 2 | 0.0052 | 0.0106 | 0.0197 | 0.0292 | 0.0435 | 0.0579 | 64% |
| Rb–Br | 3.460 | 2 | 0.0053 | 0.0111 | 0.0208 | 0.0308 | 0.0459 | 0.0610 | 56% |
| Rb–Br | 3.478 | 2 | 0.0052 | 0.0110 | 0.0207 | 0.0306 | 0.0457 | 0.0608 | 42% |
| Rb–Br | 3.489 | 2 | 0.0051 | 0.0111 | 0.0208 | 0.0309 | 0.0460 | 0.0612 | 52% |
| Rb–Br | 3.490 | 2 | 0.0053 | 0.0124 | 0.0234 | 0.0347 | 0.0518 | 0.0689 | 47% |
| Rb–Br | 3.493 | 2 | 0.0053 | 0.0113 | 0.0211 | 0.0313 | 0.0467 | 0.0621 | 50% |
| Rb–Br | 3.496 | 2 | 0.0051 | 0.0103 | 0.0192 | 0.0284 | 0.0424 | 0.0564 | 46% |
| Rb–Br | 3.509 | 2 | 0.0050 | 0.0101 | 0.0188 | 0.0279 | 0.0415 | 0.0552 | 42% |
| Rb–Br | 3.515 | 2 | 0.0051 | 0.0111 | 0.0209 | 0.0309 | 0.0461 | 0.0613 | 39% |
| Rb–Br | 3.520 | 2 | 0.0058 | 0.0131 | 0.0247 | 0.0367 | 0.0547 | 0.0729 | 52% |
| Rb–Br | 3.562 | 2 | 0.0057 | 0.0128 | 0.0241 | 0.0358 | 0.0534 | 0.0711 | 42% |
| Rb–Br | 3.589 | 2 | 0.0063 | 0.0150 | 0.0286 | 0.0424 | 0.0634 | 0.0844 | 40% |
| Rb–Br | 3.598 | 2 | 0.0061 | 0.0145 | 0.0275 | 0.0409 | 0.0610 | 0.0812 | 38% |
| Rb–Br | 3.601 | 2 | 0.0063 | 0.0150 | 0.0286 | 0.0425 | 0.0634 | 0.0844 | 36% |
| Rb–Br | 3.614 | 2 | 0.0058 | 0.0135 | 0.0256 | 0.0380 | 0.0568 | 0.0756 | 27% |
| Rb–Br | 3.626 | 2 | 0.0065 | 0.0159 | 0.0303 | 0.0450 | 0.0673 | 0.0896 | 37% |
| Rb–Br | 3.663 | 2 | 0.0065 | 0.0164 | 0.0313 | 0.0466 | 0.0696 | 0.0926 | 27% |
| Rb–Br | 3.675 | 2 | 0.0067 | 0.0172 | 0.0330 | 0.0492 | 0.0735 | 0.0978 | 38% |
| Rb–Br | 3.765 | 2 | 0.0072 | 0.0193 | 0.0371 | 0.0553 | 0.0827 | 0.1101 | 21% |
| Rb–Br | 3.795 | 2 | 0.0132 | 0.0463 | 0.0912 | 0.1364 | 0.2044 | 0.2724 | 6% |
| Rb–Br | 3.812 | 2 | 0.0083 | 0.0247 | 0.0480 | 0.0716 | 0.1072 | 0.1428 | 11% |
| Rb–Br | 3.869 | 2 | 0.0103 | 0.0333 | 0.0651 | 0.0972 | 0.1455 | 0.1939 | 13% |
| Rb–Br | 3.989 | 2 | 0.0105 | 0.0339 | 0.0664 | 0.0993 | 0.1486 | 0.1980 | 0% |
| Au–Br | 2.391 | 2 | 0.0013 | 0.0014 | 0.0019 | 0.0025 | 0.0036 | 0.0047 | 95% |
| Au–Br | 2.393 | 2 | 0.0013 | 0.0014 | 0.0019 | 0.0025 | 0.0036 | 0.0047 | 95% |
| Au–Br | 2.399 | 2 | 0.0013 | 0.0014 | 0.0019 | 0.0026 | 0.0037 | 0.0049 | 94% |
| Au–Br | 2.402 | 2 | 0.0013 | 0.0014 | 0.0020 | 0.0027 | 0.0038 | 0.0050 | 95% |
| Au–Br | 2.409 | 2 | 0.0013 | 0.0014 | 0.0020 | 0.0027 | 0.0039 | 0.0051 | 95% |
| Au–Br | 2.410 | 2 | 0.0013 | 0.0015 | 0.0021 | 0.0028 | 0.0041 | 0.0053 | 95% |
| Au–Br | 2.414 | 2 | 0.0013 | 0.0015 | 0.0021 | 0.0028 | 0.0040 | 0.0053 | 95% |
| Au–Br | 2.427 | 2 | 0.0014 | 0.0016 | 0.0022 | 0.0031 | 0.0044 | 0.0058 | 94% |
| Rb–Au | 3.364 | 2 | 0.0035 | 0.0070 | 0.0131 | 0.0193 | 0.0288 | 0.0383 | 62% |
| Rb–Au | 3.433 | 2 | 0.0039 | 0.0085 | 0.0161 | 0.0238 | 0.0355 | 0.0473 | 62% |
| Rb–Au | 3.447 | 2 | 0.0040 | 0.0089 | 0.0168 | 0.0250 | 0.0373 | 0.0496 | 59% |
| Rb–Au | 3.630 | 2 | 0.0053 | 0.0144 | 0.0278 | 0.0414 | 0.0620 | 0.0825 | 37% |
| Rb–Au | 3.906 | 2 | 0.0061 | 0.0179 | 0.0348 | 0.0519 | 0.0777 | 0.1035 | 41% |
| Rb–Au | 4.008 | 2 | 0.0053 | 0.0147 | 0.0285 | 0.0424 | 0.0634 | 0.0845 | 32% |
| Rb–Au | 4.037 | 2 | 0.0057 | 0.0165 | 0.0320 | 0.0477 | 0.0714 | 0.0951 | 23% |
| Rb–Au | 4.049 | 2 | 0.0049 | 0.0126 | 0.0242 | 0.0361 | 0.0539 | 0.0718 | 30% |
| Rb–Au | 4.090 | 2 | 0.0069 | 0.0216 | 0.0422 | 0.0630 | 0.0943 | 0.1257 | 12% |
| Rb–Au | 4.191 | 2 | 0.0053 | 0.0147 | 0.0285 | 0.0424 | 0.0635 | 0.0845 | 35% |
| Rb–Au | 4.232 | 2 | 0.0080 | 0.0273 | 0.0535 | 0.0800 | 0.1198 | 0.1597 | 12% |
| Rb–Au | 4.262 | 2 | 0.0059 | 0.0170 | 0.0331 | 0.0493 | 0.0738 | 0.0983 | 28% |
| Rb–Au | 4.332 | 2 | 0.0054 | 0.0156 | 0.0302 | 0.0450 | 0.0673 | 0.0896 | 26% |
| Rb–Au | 4.333 | 2 | 0.0056 | 0.0163 | 0.0316 | 0.0470 | 0.0704 | 0.0938 | 21% |

Where a shell is narrow, a measurement sees its thermal σ² and the static variance of its lengths added together. By kind, and split at any gap of over 0.2 Å, these are:

| Pair | Contacts in the primitive cell | Mean length (Å) | Static variance (Å²) | Thermal σ² at 20 K (Å²) | At 300 K | Range of lengths (Å) | Range of σ² at 300 K |
| --- | --- | --- | --- | --- | --- | --- | --- |
| Mg–Br | 48 | 2.677 | 0.0047 | 0.0047 | 0.0130 | 2.589 to 2.841 | 0.0083 to 0.0265 |
| Rb–Br | 64 | 3.543 | 0.0272 | 0.0060 | 0.0410 | 3.264 to 3.989 | 0.0142 to 0.1364 |
| Au–Br | 16 | 2.406 | 0.0001 | 0.0013 | 0.0027 | 2.391 to 2.427 | 0.0025 to 0.0031 |
| Rb–Au from 3.36 Å | 8 | 3.468 | 0.0097 | 0.0042 | 0.0274 | 3.364 to 3.630 | 0.0193 to 0.0414 |
| Rb–Au from 3.91 Å | 20 | 4.144 | 0.0193 | 0.0059 | 0.0505 | 3.906 to 4.333 | 0.0361 to 0.0800 |

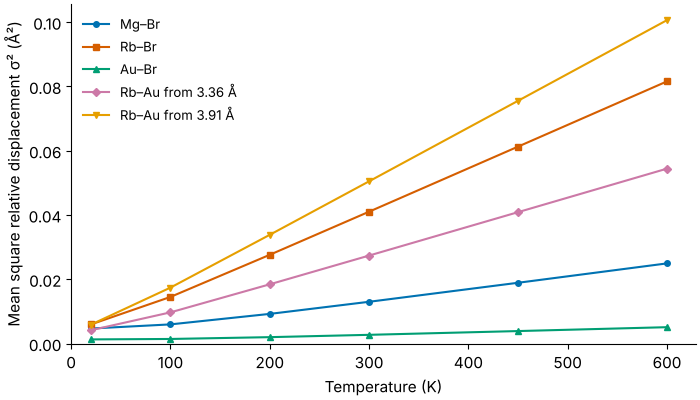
The mean σ² of each kind of near contact in S2. A stiff bond has a small value that rises slowly.

#### Pair distribution

Every pair within 13.5 Å adds a Gaussian of variance σ² at its distance. With ρᵢⱼ(r) the pairs of two elements per Å and per atom, each counted from both of its atoms, ρ the atoms per Å³ and w an element's weight, G(r) = Σ wᵢ·wⱼ·ρᵢⱼ(r)/(⟨w⟩²·r) − 4πr·ρ. Here ρ = 1/29.458. For X-rays w is taken as the atomic number, and for neutrons it is the natural element's scattering length in pymatgen's table. At 300 K, in 1/Å²:

| r (Å) | X-rays | neutrons |
| --- | --- | --- |
| 1.20 | −0.51 | −0.51 |
| 1.30 | −0.55 | −0.55 |
| 1.40 | −0.60 | −0.60 |
| 1.50 | −0.64 | −0.64 |
| 1.60 | −0.68 | −0.68 |
| 1.70 | −0.73 | −0.73 |
| 1.80 | −0.77 | −0.77 |
| 1.90 | −0.81 | −0.81 |
| 2.00 | −0.85 | −0.85 |
| 2.10 | −0.90 | −0.90 |
| 2.20 | −0.94 | −0.94 |
| 2.30 | −0.49 | −0.68 |
| 2.40 | 2.37 | 1.12 |
| 2.50 | −0.13 | 0.06 |
| 2.60 | −0.54 | 0.45 |
| 2.70 | −0.59 | 0.34 |
| 2.80 | −0.84 | −0.37 |
| 2.90 | −0.99 | −0.88 |
| 3.00 | −0.97 | −1.04 |
| 3.10 | −0.74 | −0.91 |
| 3.20 | −0.27 | −0.50 |
| 3.30 | 0.32 | 0.06 |
| 3.40 | 0.77 | 0.55 |
| 3.50 | 1.09 | 0.97 |
| 3.60 | 1.38 | 1.43 |
| 3.70 | 1.58 | 1.74 |
| 3.80 | 1.56 | 1.72 |
| 3.90 | 1.30 | 1.36 |
| 4.00 | 0.88 | 0.80 |
| 4.10 | 0.44 | 0.23 |
| 4.20 | 0.07 | −0.22 |
| 4.30 | −0.18 | −0.48 |
| 4.40 | −0.33 | −0.55 |
| 4.50 | −0.42 | −0.50 |
| 4.60 | −0.45 | −0.40 |
| 4.70 | −0.37 | −0.18 |
| 4.80 | −0.19 | 0.09 |
| 4.90 | −0.36 | −0.17 |
| 5.00 | −0.47 | −0.41 |
| 5.10 | −0.47 | −0.51 |
| 5.20 | −0.45 | −0.51 |
| 5.30 | −0.46 | −0.50 |
| 5.40 | −0.55 | −0.57 |
| 5.50 | −0.65 | −0.66 |
| 5.60 | −0.69 | −0.70 |
| 5.70 | −0.62 | −0.64 |
| 5.80 | −0.43 | −0.42 |
| 5.90 | −0.21 | −0.12 |
| 6.00 | −0.04 | 0.15 |
| 6.10 | 0.06 | 0.32 |
| 6.20 | 0.15 | 0.42 |
| 6.30 | 0.27 | 0.47 |
| 6.40 | 0.41 | 0.52 |
| 6.50 | 0.58 | 0.60 |
| 6.60 | 0.73 | 0.69 |
| 6.70 | 0.85 | 0.74 |
| 6.80 | 0.87 | 0.70 |
| 6.90 | 0.77 | 0.53 |
| 7.00 | 0.58 | 0.30 |
| 7.10 | 0.38 | 0.11 |
| 7.20 | 0.23 | 0.00 |
| 7.30 | 0.14 | −0.03 |
| 7.40 | 0.07 | −0.05 |
| 7.50 | 0.00 | −0.08 |
| 7.60 | −0.08 | −0.14 |
| 7.70 | −0.16 | −0.22 |
| 7.80 | −0.25 | −0.29 |
| 7.90 | −0.33 | −0.35 |
| 8.00 | −0.38 | −0.36 |

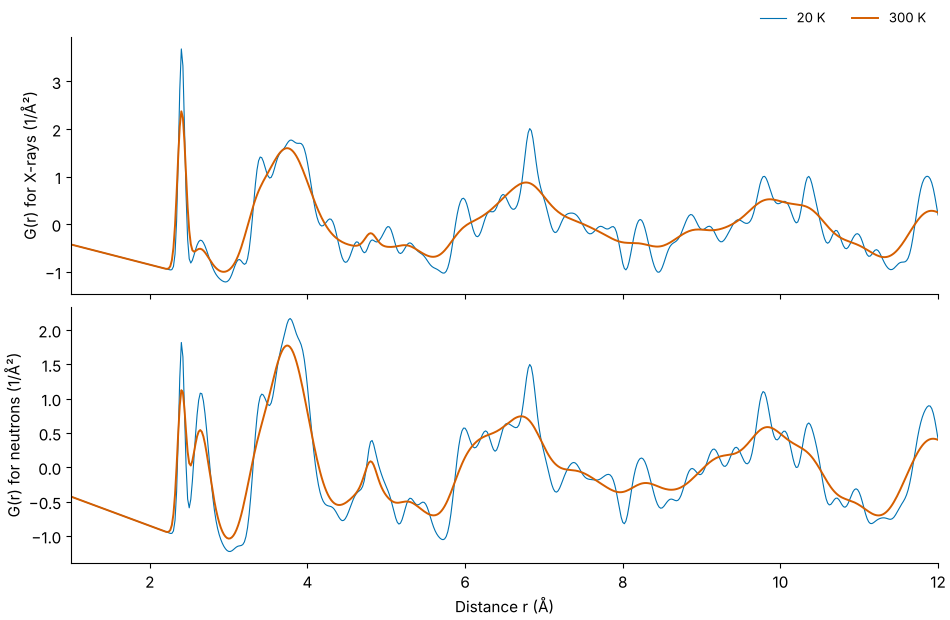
The reduced pair distribution function of S2 at 20 and 300 K, weighted for X-rays and for neutrons. The peaks' widths come from harmonic vibration alone, with no instrument's blur.

#### Kinetic energies and isotopes

An atom's kinetic energy K is half of its share of every mode's energy, and its mean force constant is its mass times its mean square angular frequency. K exceeds the classical 3kT/2 by an amount that, when hot, goes as the force constant over the mass, so among one element's sites the stiffest draws the heavy isotopes most. Modes too soft to count elsewhere are given their classical energy here. For a nominal isotope one unit heavier than the element's mean mass m, whether or not it has one, ln β = (K/kT − 3/2)/(m + 1), to first order in the mass. For the first site below at 300 K that is (42.518/25.852 − 1.5)/(24.30 + 1) = 5.72×10⁻³. Between two phases at equilibrium the difference of their 1000 ln β is the vibrational part of the fractionation, per thousand. In the heaviest elements the nucleus's size matters more.

| Element | Atoms | Nearest neighbour (Å) | K at 20 K (meV) | K at 300 K | K at 600 K | Force constant (N/m) | 1000 ln β at 300 K | At 600 K |
| --- | --- | --- | --- | --- | --- | --- | --- | --- |
| Mg | 2 | 2.589 | 20.129 | 42.518 | 79.460 | 74 | 5.72 | 1.46 |
| Mg | 2 | 2.610 | 19.564 | 42.278 | 79.335 | 69 | 5.35 | 1.36 |
| Mg | 2 | 2.610 | 19.617 | 42.351 | 79.374 | 70 | 5.46 | 1.39 |
| Mg | 2 | 2.595 | 20.103 | 42.548 | 79.476 | 74 | 5.76 | 1.47 |
| Br | 2 | 2.427 | 11.128 | 40.150 | 78.250 | 88 | 0.66 | 0.17 |
| Br | 2 | 2.410 | 10.946 | 40.143 | 78.247 | 88 | 0.65 | 0.17 |
| Br | 2 | 2.399 | 11.141 | 40.208 | 78.280 | 92 | 0.68 | 0.17 |
| Br | 2 | 2.414 | 11.286 | 40.219 | 78.285 | 93 | 0.69 | 0.17 |
| Br | 2 | 2.402 | 10.743 | 40.088 | 78.219 | 84 | 0.63 | 0.16 |
| Br | 2 | 2.391 | 9.826 | 39.984 | 78.167 | 78 | 0.58 | 0.15 |
| Br | 2 | 2.393 | 10.240 | 40.057 | 78.203 | 82 | 0.61 | 0.15 |
| Br | 2 | 2.409 | 9.978 | 39.977 | 78.162 | 77 | 0.57 | 0.14 |
| Br | 2 | 2.687 | 9.407 | 39.655 | 77.997 | 56 | 0.42 | 0.11 |
| Br | 2 | 2.717 | 9.601 | 39.666 | 78.002 | 57 | 0.42 | 0.11 |
| Br | 2 | 2.677 | 9.651 | 39.665 | 78.002 | 57 | 0.42 | 0.11 |
| Br | 2 | 2.683 | 9.385 | 39.637 | 77.988 | 55 | 0.41 | 0.10 |
| Br | 2 | 2.610 | 9.463 | 39.698 | 78.020 | 59 | 0.44 | 0.11 |
| Br | 2 | 2.595 | 9.484 | 39.708 | 78.025 | 60 | 0.44 | 0.11 |
| Br | 2 | 2.589 | 9.929 | 39.821 | 78.082 | 67 | 0.50 | 0.13 |
| Br | 2 | 2.607 | 9.793 | 39.769 | 78.055 | 63 | 0.47 | 0.12 |
| Rb | 2 | 3.360 | 6.309 | 39.138 | 77.736 | 24 | 0.16 | 0.04 |
| Rb | 2 | 3.417 | 6.121 | 39.114 | 77.724 | 23 | 0.15 | 0.04 |
| Rb | 2 | 3.333 | 6.449 | 39.172 | 77.754 | 27 | 0.18 | 0.04 |
| Rb | 2 | 3.264 | 7.273 | 39.279 | 77.807 | 34 | 0.22 | 0.06 |
| Au | 2 | 2.402 | 7.150 | 39.551 | 77.948 | 123 | 0.15 | 0.04 |
| Au | 2 | 2.409 | 7.139 | 39.523 | 77.934 | 118 | 0.15 | 0.04 |
| Au | 2 | 2.391 | 7.186 | 39.560 | 77.953 | 125 | 0.15 | 0.04 |
| Au | 2 | 2.393 | 7.349 | 39.592 | 77.969 | 130 | 0.16 | 0.04 |

### Limits

As a test, six supercells were drawn from the harmonic phonons' own distribution of displacements, with zero-point motion. This is the rms force that the harmonic constants miss in them, as a share of the whole, at the first of 100, 300 and 600 K where it passes 40%. A large share need not shift an element's mean frequency much.

| T (K) | All atoms of S2 | Mg | Br | Rb | Au |
| --- | --- | --- | --- | --- | --- |
| 300 | 36% | 37% | 35% | 53% | 31% |
| 600 | 49% | 47% | 46% | 68% | 43% |

The motion is harmonic, so the peaks are symmetric. These values have no error bar of their own. In S2 49% of the rms force at 600 K isn't harmonic, so its values at that temperature and above are rough. For Rb in S2 53% of the rms force isn't harmonic at 300 K, so that element's motion is rough from there. No separate long-range electric term is added to the phonons, so the splitting of longitudinal from transverse optical modes is missing at Γ and rough near it. The Rb–Br shell has no clear end, as the next distance after 3.989 Å is 4.216 Å.

## Optical properties of RbMgAuBr4 in polymorph S2

It is one ordered structure, in space group P-1.

#### Set-up

The cell has 56 atoms, and these vectors in Å, which fix the axes x, y and z and all fractional coordinates: a₁ = (6.8341, -0.0074, -0.0056); a₂ = (0.5862, 14.0052, -0.0024); a₃ = (0.5562, 4.9316, 17.3902). The ground state is that of r²SCAN+rVV10 in VASP, at 600 eV on a 3×2×1 mesh, with 464 valence electrons.

```
       N       E                     dE             d eps       ncg     rms          rms(c)
DAV:   1    -0.104666379515E+04   -0.10467E+04   -0.11025E+01  3420   0.250E+01    0.168E+01
DAV:   2    -0.104672679076E+04   -0.62996E-01   -0.30424E+00  3510   0.540E+00    0.131E+01
DAV:   3    -0.104653310310E+04    0.19369E+00   -0.44516E-01  4350   0.490E+00    0.186E+00
DAV:   4    -0.104653592893E+04   -0.28258E-02   -0.44152E-01  3825   0.172E+00    0.142E+00
DAV:   5    -0.104652513179E+04    0.10797E-01   -0.70931E-02  4470   0.119E+00    0.249E+00
DAV:   6    -0.104651474144E+04    0.10390E-01   -0.14556E-02  4140   0.781E-01    0.463E-01
DAV:   7    -0.104651369480E+04    0.10466E-02   -0.98515E-03  3900   0.347E-01    0.372E-01
DAV:   8    -0.104651270286E+04    0.99194E-03   -0.38335E-03  3750   0.223E-01    0.709E-02
DAV:   9    -0.104651281223E+04   -0.10937E-03   -0.17611E-03  4500   0.105E-01    0.250E-01
DAV:  10    -0.104651282554E+04   -0.13307E-04   -0.23332E-04  3660   0.574E-02    0.202E-01
DAV:  11    -0.104651281532E+04    0.10218E-04   -0.10417E-04  2520   0.598E-02
   1 F= -.10465128E+04 E0= -.10465128E+04  d E =-.206668E-16
```

Its density was then held while many empty bands were found on other meshes. ε₂ is the sum of the squared dipoles of all the vertical transitions at each energy, broadened by Gaussians of 0.1 eV, since tetrahedra need too much memory in so large a cell. This treats electrons and holes as independent, so it has no excitons, no local fields and no transitions that need a phonon. These are the optical run's main settings.

```
ENCUT = 600
NBANDS = 685
ISMEAR = 0
SIGMA = 0.1
METAGGA = R2SCAN
LUSE_VDW = True
BPARAM = 11.95
CPARAM = 0.0093
ICHARG = 11
LOPTICS = True
OMEGAMAX = 120
NEDOS = 12001
CSHIFT = 1e-06
```

#### Convergence

On the 3×1×1 mesh VASP's real part begins with the static tensor:

```
  frequency dependent      REAL DIELECTRIC FUNCTION (independent particle, no local field effects) density-density
     E(ev)        X           Y           Z
    0.000000    3.639125    3.953622    3.638623
```

On the 4×2×2 mesh VASP's real part begins with the static tensor:

```
  frequency dependent      REAL DIELECTRIC FUNCTION (independent particle, no local field effects) density-density
     E(ev)        X           Y           Z
    0.000000    3.636273    3.912138    3.629868
```

| Mesh | Distinct points | Bands | Complete to (eV) | Least direct gap (eV) | ε₁(0) along x | Along y | Along z | Mean |
| --- | --- | --- | --- | --- | --- | --- | --- | --- |
| 3×1×1 | 2 | 720 | 24.34 | 3.013 | 3.639 | 3.953 | 3.638 | 3.743 |
| 4×2×2 | 12 | 720 | 24.3 | 3.013 | 3.636 | 3.912 | 3.630 | 3.726 |

A run is complete up to its top band's lowest level, measured from the valence top. VASP rounds the number of bands up to suit its processors, so two meshes can have unlike numbers. The finer mesh is the one used from here on. As a check, the static limit was also summed directly from the dipoles at the mesh's points, as ε = 1 + (8π e²/V) Σ w r²/ΔE, where r² is the squared dipole as a mean over x, y and z, with e² = 14.400 eV Å, V = 1664.64 Å³ and w each point's weight with its spins. That gives 3.726, against 3.726 from VASP. Up to 22 eV, where both runs are complete, this sum is 3.688 on the coarser mesh and 3.670 on the finer. The table shows how this sum and the oscillator strengths build up with the transitions' energy.

| Up to (eV) | ε₁(0) so far | Electrons' worth of strength |
| --- | --- | --- |
| 4 | 1.038 | 0.62 |
| 5 | 1.165 | 3.85 |
| 6 | 1.520 | 17.10 |
| 7 | 1.956 | 39.32 |
| 8 | 2.280 | 61.22 |
| 9 | 2.571 | 86.60 |
| 10 | 2.826 | 114.32 |
| 11 | 3.036 | 142.23 |
| 12 | 3.184 | 165.72 |
| 14 | 3.362 | 201.39 |
| 16 | 3.462 | 228.36 |
| 18 | 3.549 | 258.69 |
| 20 | 3.627 | 292.66 |
| 22 | 3.670 | 315.27 |
| 24 | 3.696 | 332.11 |
| 26 | 3.713 | 344.30 |
| 28 | 3.719 | 350.05 |
| 30 | 3.722 | 352.51 |
| all | 3.726 | 363.69 |

A complete set of bands would give about the cell's 464 electrons, so 100 are missing, all in transitions above 24.3 eV. One electron's strength at the energy ΔE adds (4π e² ħ²/mV)/ΔE² = 0.83 eV²/ΔE² to the static permittivity. So the permittivity here is too low, by at most 100 × 0.83/24.3² = 0.14, and by less as far as those transitions lie higher.

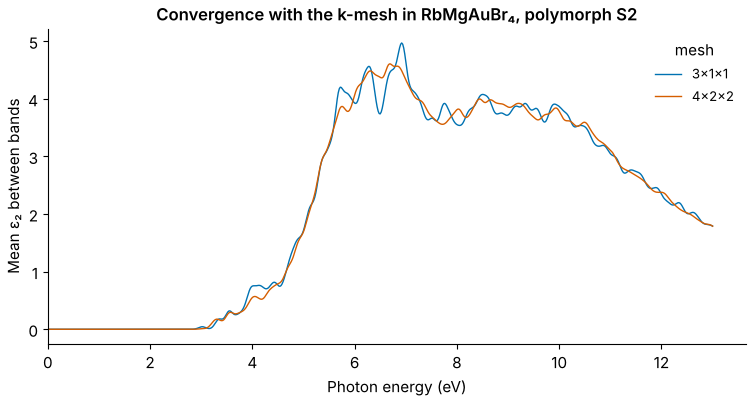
The mean ε₂ of transitions between bands on each k-mesh, as calculated, with no shift and no further smoothing.

#### The gap

The band edges were sought on the finer mesh and in a further run at the held density, at Γ and at the band edges' own points. These are VASP's levels in eV round the gap, where the edges and the least direct gap lie.

```
 k-point     2 :       0.2500    0.0000    0.5000
  band No.  band energies     occupation
    231       0.6566      2.00000
    232       0.8005      2.00000
    233       4.0523      0.00000
    234       4.2975      0.00000
 k-point     1 :       0.0000    0.0000    0.0000
  band No.  band energies     occupation
    231       0.7213      2.00000
    232       0.7281      2.00000
    233       3.7407      0.00000
    234       4.2647      0.00000
```

So r²SCAN+rVV10 has the valence top at (0.25, 0, 0.5) and the conduction bottom at Γ, and its gap is 3.7407 − 0.8005 = 2.940 eV. The least direct gap is 3.013 eV, at Γ.

A semilocal functional tends to make gaps too narrow, so the levels were calculated again in the hybrid HSE06. A gap needs fewer k-points than a spectrum does. It was run at 500 eV on a 3×2×1 mesh, with the band edges' own points added at no weight where the mesh lacks them. r²SCAN was run first with the same settings and no rVV10, to give the starting orbitals and a gap to compare with.

```
 k-point     5 :       0.2500    0.0000    0.5000
  band No.  band energies     occupation
    231       0.6702      2.00000
    232       0.8130      2.00000
    233       4.0917      0.00000
    234       4.3411      0.00000
 k-point     1 :       0.0000    0.0000    0.0000
  band No.  band energies     occupation
    231       0.7344      2.00000
    232       0.7414      2.00000
    233       3.7914      0.00000
    234       4.3028      0.00000
```

Its gap is 3.7914 − 0.8130 = 2.978 eV, and its least direct gap among these few points 3.050 eV. The hybrid then took these settings and cycles.

```
ENCUT = 500
NBANDS = 270
GGA = PE
LHFCALC = True
HFSCREEN = 0.20787
PRECFOCK = Fast
```

```
       N       E                     dE             d eps       ncg     rms          rms(c)
DAV:   1    -0.191197854614E+03   -0.19120E+03   -0.65228E+00  4050   0.193E+01    0.162E+01
DAV:   2    -0.191310704739E+03   -0.11285E+00   -0.76069E-01  4710   0.214E+00    0.150E+01
DAV:   3    -0.191308051958E+03    0.26528E-02   -0.62182E-02  5100   0.102E+00    0.120E+01
DAV:   4    -0.191302365059E+03    0.56869E-02   -0.31715E-02  4560   0.749E-01    0.881E+00
DAV:   5    -0.191301580821E+03    0.78424E-03   -0.88620E-03  3300   0.359E-01    0.672E+00
DAV:   6    -0.191301581804E+03   -0.98302E-06   -0.56996E-03  2850   0.235E-01    0.507E+00
DAV:   7    -0.191301544187E+03    0.37617E-04   -0.10642E-03  1950   0.226E-01
   1 F= -.19130154E+03 E0= -.19130154E+03  d E =-.247421E-47
```

These are its levels at every point that was run.

```
 k-point     1 :       0.0000    0.0000    0.0000
  band No.  band energies     occupation
    231       0.2548      2.00000
    232       0.2603      2.00000
    233       4.0121      0.00000
    234       4.6377      0.00000
 k-point     2 :       0.3333    0.0000    0.0000
  band No.  band energies     occupation
    231       0.2036      2.00000
    232       0.3371      2.00000
    233       4.4935      0.00000
    234       4.7619      0.00000
 k-point     3 :       0.0000    0.5000    0.0000
  band No.  band energies     occupation
    231       0.2069      2.00000
    232       0.2984      2.00000
    233       4.2913      0.00000
    234       4.4597      0.00000
 k-point     4 :       0.3333    0.5000    0.0000
  band No.  band energies     occupation
    231       0.1962      2.00000
    232       0.3248      2.00000
    233       4.5480      0.00000
    234       4.7609      0.00000
 k-point     5 :       0.2500    0.0000    0.5000
  band No.  band energies     occupation
    231       0.1819      2.00000
    232       0.3455      2.00000
    233       4.4026      0.00000
    234       4.6522      0.00000
```

The valence top lies at (0.25, 0, 0.5) and the conduction bottom at Γ, so the gap is 4.0121 − 0.3455 = 3.667 eV. Among these points the least direct gap is 3.752 eV, at Γ. At the same settings the hybrid thus changes the gap by +0.688 eV. Those settings, with no rVV10, a lower cutoff and fewer points, take the gap from r²SCAN+rVV10's 2.940 to 2.978 eV, which no error bar here covers. Against the gap of the spectrum's own bands, HSE06's lies 3.6666 − 2.9402 = 0.7264 eV higher. Moving all their empty levels up by that puts their least direct gap at 3.013 + 0.726 = 3.74 eV.

For an error bar both were run again on a 2×1×1 mesh. First r²SCAN, then HSE06:

```
 k-point     3 :       0.2500    0.0000    0.5000
  band No.  band energies     occupation
    231       0.6689      2.00000
    232       0.8117      2.00000
    233       4.0911      0.00000
    234       4.3406      0.00000
 k-point     1 :       0.0000    0.0000    0.0000
  band No.  band energies     occupation
    231       0.7332      2.00000
    232       0.7399      2.00000
    233       3.7911      0.00000
    234       4.3020      0.00000
```

```
 k-point     3 :       0.2500    0.0000    0.5000
  band No.  band energies     occupation
    231       0.1818      2.00000
    232       0.3457      2.00000
    233       4.4029      0.00000
    234       4.6540      0.00000
 k-point     1 :       0.0000    0.0000    0.0000
  band No.  band energies     occupation
    231       0.2545      2.00000
    232       0.2599      2.00000
    233       4.0143      0.00000
    234       4.6381      0.00000
```

Here the gaps are 3.7911 − 0.8117 = 2.979 eV and 4.0143 − 0.3457 = 3.669 eV, so the hybrid's change is +0.689 eV. HSE06's gaps on the two meshes differ by |3.6666 − 3.6686| = 0.0020 eV.

Heavy atoms' orbitals make up part of the band edges, so r²SCAN was also run with spinors and spin–orbit coupling, self-consistently on a 2×1×1 mesh with the band edges' own points added. These are the edges without the coupling, and then with it, where each level holds one electron.

```
 k-point     3 :       0.2500    0.0000    0.5000
  band No.  band energies     occupation
    231       0.4288      2.00000
    232       0.5716      2.00000
    233       3.8507      0.00000
    234       4.1001      0.00000
 k-point     1 :       0.0000    0.0000    0.0000
  band No.  band energies     occupation
    231       0.4929      2.00000
    232       0.4999      2.00000
    233       3.5506      0.00000
    234       4.0616      0.00000
```

```
 k-point     3 :       0.2500    0.0000    0.5000
  band No.  band energies     occupation
    461       0.5370      1.00000
    462       0.5370      1.00000
    463       0.6620      1.00000
    464       0.6620      1.00000
    465       3.8380      0.00000
    466       3.8380      0.00000
    467       4.0949      0.00000
    468       4.0949      0.00000
 k-point     1 :       0.0000    0.0000    0.0000
  band No.  band energies     occupation
    461       0.5915      1.00000
    462       0.5915      1.00000
    463       0.5950      1.00000
    464       0.5950      1.00000
    465       3.5480      0.00000
    466       3.5480      0.00000
    467       4.0473      0.00000
    468       4.0473      0.00000
```

The gap goes from 3.5506 − 0.5716 = 2.979 eV to 3.5480 − 0.6620 = 2.886 eV, a change of -0.093 eV. Added to HSE06's gap, that gives 3.57 eV. The spectrum below leaves the coupling out.

#### Which transitions are allowed

A transition's oscillator strength along an axis is f = ΔE |r|² / (ħ²/2m), with r the dipole between its two states, read from VASP's file WAVEDER. It is added up over degenerate levels, for one spin. ħ²/2m is 3.810 eV Å². Here and below, physical constants are CODATA's. V1 is the highest filled band and C1 the lowest empty one. Here a transition counts as allowed if f reaches 0.05 along some axis, as forbidden if it stays under 0.001, and as weak in between. These are the lowest at the points of the further run, among those from at most the 11 highest filled bands to at most the 7 lowest empty ones, with r²SCAN+rVV10's own energies.

At Γ:

| ΔE (eV) | From | To | r² along x, y, z (Å²) | f along x | f along y | f along z | Kind |
| --- | --- | --- | --- | --- | --- | --- | --- |
| 3.013 | V1 (Au d 55% and Br p 35%) | C1 (Br p 28%, Au d 27%, Br s 18% and Au s 14%) | 0.0000, 0.0000, 0.0000 | 0.0000 | 0.0000 | 0.0000 | forbidden |
| 3.019 | V2 (Au d 51% and Br p 40%) | C1 (Br p 28%, Au d 27%, Br s 18% and Au s 14%) | 0.0920, 0.0018, 0.0092 | 0.0729 | 0.0014 | 0.0073 | allowed |
| 3.244 | V3 (Br p 48% and Au d 46%) | C1 (Br p 28%, Au d 27%, Br s 18% and Au s 14%) | 0.0047, 0.0004, 0.0000 | 0.0040 | 0.0004 | 0.0000 | weak |
| 3.416 | V4 (Br p 52% and Au d 44%) | C1 (Br p 28%, Au d 27%, Br s 18% and Au s 14%) | 0.0000, 0.0000, 0.0000 | 0.0000 | 0.0000 | 0.0000 | forbidden |
| 3.432 | V5 (Au d 49% and Br p 43%) | C1 (Br p 28%, Au d 27%, Br s 18% and Au s 14%) | 0.0170, 0.0016, 0.0328 | 0.0153 | 0.0015 | 0.0296 | weak |
| 3.456 | V6 (Br p 52% and Au d 45%) | C1 (Br p 28%, Au d 27%, Br s 18% and Au s 14%) | 0.0133, 0.0000, 0.0000 | 0.0120 | 0.0000 | 0.0000 | weak |
| 3.487 | V7 (Br p 49% and Au d 48%) | C1 (Br p 28%, Au d 27%, Br s 18% and Au s 14%) | 0.0000, 0.0000, 0.0000 | 0.0000 | 0.0000 | 0.0000 | forbidden |
| 3.526 | V8 (Br p 57% and Au d 42%) | C1 (Br p 28%, Au d 27%, Br s 18% and Au s 14%) | 0.0316, 0.0111, 0.0006 | 0.0292 | 0.0103 | 0.0005 | weak |
| 3.537 | V1 (Au d 55% and Br p 35%) | C2 (Br p 38%, Au s 21% and Au d 21%) | 0.1392, 0.1599, 0.2101 | 0.1292 | 0.1484 | 0.1950 | allowed |
| 3.543 | V2 (Au d 51% and Br p 40%) | C2 (Br p 38%, Au s 21% and Au d 21%) | 0.0000, 0.0000, 0.0000 | 0.0000 | 0.0000 | 0.0000 | forbidden |
| 3.550 | V1 (Au d 55% and Br p 35%) | C3 (Br p 36%, Au d 24%, Au s 18% and Br s 11%) | 0.0000, 0.0000, 0.0000 | 0.0000 | 0.0000 | 0.0000 | forbidden |
| 3.556 | V2 (Au d 51% and Br p 40%) | C3 (Br p 36%, Au d 24%, Au s 18% and Br s 11%) | 0.0000, 0.0004, 0.0137 | 0.0000 | 0.0003 | 0.0127 | weak |

At (0.25, 0, 0.5):

| ΔE (eV) | From | To | r² along x, y, z (Å²) | f along x | f along y | f along z | Kind |
| --- | --- | --- | --- | --- | --- | --- | --- |
| 3.252 | V1 (Au d 53% and Br p 38%) | C1 (Br p 37%, Au d 24% and Au s 18%) | 0.1391, 0.0014, 0.0462 | 0.1187 | 0.0012 | 0.0395 | allowed |
| 3.396 | V2 (Au d 52% and Br p 39%) | C1 (Br p 37%, Au d 24% and Au s 18%) | 0.0001, 0.0020, 0.0020 | 0.0001 | 0.0018 | 0.0018 | weak |
| 3.497 | V1 (Au d 53% and Br p 38%) | C2 (Br p 35%, Au d 23%, Au s 19% and Br s 12%) | 0.0328, 0.0252, 0.0002 | 0.0301 | 0.0231 | 0.0001 | weak |
| 3.535 | V3 (Br p 48% and Au d 45%) | C1 (Br p 37%, Au d 24% and Au s 18%) | 0.0087, 0.0068, 0.0000 | 0.0081 | 0.0063 | 0.0000 | weak |
| 3.558 | V1 (Au d 53% and Br p 38%) | C3 (Br p 36%, Au s 21% and Au d 21%) | 0.0101, 0.0138, 0.0496 | 0.0095 | 0.0129 | 0.0463 | weak |
| 3.641 | V2 (Au d 52% and Br p 39%) | C2 (Br p 35%, Au d 23%, Au s 19% and Br s 12%) | 0.0249, 0.0265, 0.0510 | 0.0238 | 0.0254 | 0.0487 | weak |
| 3.647 | V4 (Au d 49% and Br p 45%) | C1 (Br p 37%, Au d 24% and Au s 18%) | 0.0058, 0.0104, 0.0064 | 0.0056 | 0.0100 | 0.0061 | weak |
| 3.702 | V2 (Au d 52% and Br p 39%) | C3 (Br p 36%, Au s 21% and Au d 21%) | 0.0051, 0.0258, 0.0770 | 0.0050 | 0.0251 | 0.0748 | allowed |
| 3.715 | V5 (Br p 49% and Au d 46%) | C1 (Br p 37%, Au d 24% and Au s 18%) | 0.0091, 0.0028, 0.0001 | 0.0089 | 0.0028 | 0.0001 | weak |
| 3.756 | V6 (Br p 54% and Au d 43%) | C1 (Br p 37%, Au d 24% and Au s 18%) | 0.0312, 0.0036, 0.0000 | 0.0307 | 0.0036 | 0.0000 | weak |
| 3.780 | V3 (Br p 48% and Au d 45%) | C2 (Br p 35%, Au d 23%, Au s 19% and Br s 12%) | 0.0072, 0.0055, 0.0014 | 0.0071 | 0.0054 | 0.0014 | weak |
| 3.787 | V7 (Br p 53% and Au d 43%) | C1 (Br p 37%, Au d 24% and Au s 18%) | 0.0005, 0.0003, 0.0331 | 0.0005 | 0.0003 | 0.0329 | weak |

The lowest transition, at Γ, goes from Au d 55% and Br p 35% to Br p 28%, Au d 27%, Br s 18% and Au s 14%. It is forbidden. The lowest allowed one at the points listed lies 0.006 eV higher, at Γ.

#### The spectrum

These are rows of VASP's imaginary part, every 0.1 eV and then every 0.5, on the 4×2×2 mesh, from just under the gap, before any shift.

```
  frequency dependent IMAGINARY DIELECTRIC FUNCTION (independent particle, no local field effects) density-density
     E(ev)      X         Y         Z
    2.800000    0.000181    0.000004    0.000018
    2.900000    0.005343    0.000106    0.000535
    3.000000    0.023251    0.000434    0.002512
    3.100000    0.054500    0.000662    0.011570
    3.200000    0.235555    0.006080    0.061498
    3.300000    0.354426    0.033226    0.121709
    3.400000    0.194704    0.075253    0.174894
    3.500000    0.222209    0.157279    0.343072
    3.600000    0.217593    0.180927    0.451241
    3.700000    0.178687    0.156167    0.484491
    3.800000    0.258675    0.207386    0.479669
    3.900000    0.399528    0.378809    0.482517
    4.000000    0.534824    0.488782    0.607317
    4.100000    0.546296    0.492743    0.590548
    4.200000    0.520217    0.502374    0.584749
    4.300000    0.646227    0.575218    0.699295
    4.400000    0.797666    0.653887    0.729401
    4.500000    0.907272    0.654650    0.797388
    4.600000    0.943994    0.826477    0.891692
    4.700000    1.005301    1.161873    1.080022
    4.800000    1.136509    1.296214    1.321551
    4.900000    1.414607    1.628764    1.520230
    5.000000    1.475108    2.044768    1.559600
    5.100000    1.690408    2.489885    1.784597
    5.200000    2.081147    2.810152    1.985551
    5.300000    2.517524    3.405573    2.198270
    5.400000    2.684531    3.801199    2.562216
    5.500000    2.644367    4.132228    2.893081
    5.600000    2.714602    4.661409    3.187094
    5.700000    2.828612    5.316538    3.315537
    5.800000    2.793376    5.523231    3.233131
    5.900000    2.719333    5.404884    3.255590
    6.000000    2.864038    5.836263    3.469215
    6.100000    2.967905    5.995570    3.769413
    6.200000    3.193287    5.831466    4.052595
    6.300000    3.243694    5.947614    4.239546
    6.400000    3.245444    6.186754    3.849833
    6.500000    3.324490    6.479038    3.345837
    6.600000    3.444980    6.635450    3.275364
    6.700000    3.820336    6.488115    3.525406
    6.800000    4.100774    5.962378    3.689124
    6.900000    4.082722    5.603865    3.837344
    7.000000    4.026002    4.936812    4.008397
    7.100000    4.021728    4.388493    4.024236
    7.200000    4.167599    4.051624    3.856638
    7.300000    4.528894    3.763210    3.636685
    7.400000    4.542787    3.574809    3.373066
    7.500000    4.345247    3.437338    3.290410
    7.600000    4.199848    3.278404    3.363976
    7.700000    4.165553    3.101409    3.412857
    7.800000    4.369884    2.957723    3.458648
    7.900000    4.574752    2.989939    3.573227
    8.000000    4.701962    3.075647    3.662241
    8.100000    4.495440    3.050369    3.700301
    8.200000    4.203533    3.115362    3.742902
    8.300000    4.290817    3.273958    3.850689
    8.400000    4.460724    3.441203    4.019323
    8.500000    4.363266    3.503407    4.014497
    8.600000    4.200937    3.652682    4.022734
    8.700000    4.030262    3.817378    4.069512
    8.800000    3.944376    3.849325    3.952122
    8.900000    3.933526    3.843276    3.939829
    9.000000    3.893204    3.786934    3.906165
    9.100000    3.858638    3.787470    3.988338
    9.200000    3.906883    3.797931    4.054055
    9.300000    3.860073    3.795702    3.985767
    9.400000    3.736386    3.655475    3.911870
    9.500000    3.655764    3.600214    3.818679
    9.600000    3.623491    3.539714    3.744958
    9.700000    3.720453    3.637338    3.776684
    9.800000    3.744965    3.686964    3.822497
    9.900000    3.823660    3.755825    3.887898
   10.000000    3.794837    3.797437    3.755955
   10.100000    3.665765    3.646421    3.603940
   10.200000    3.667594    3.597921    3.600285
   10.300000    3.509844    3.556189    3.573156
   10.400000    3.411350    3.541649    3.660105
   10.500000    3.537231    3.527487    3.710562
   10.600000    3.512684    3.412496    3.539749
   10.700000    3.407180    3.295744    3.354083
   10.800000    3.292017    3.246798    3.235218
   10.900000    3.182703    3.304184    3.110287
   11.000000    3.050795    3.272257    3.012781
   11.100000    2.887048    3.164143    2.897651
   11.200000    2.767882    2.969805    2.763863
   11.300000    2.716633    2.865892    2.708157
   11.400000    2.694459    2.762561    2.721540
   11.500000    2.638981    2.660594    2.718128
   11.600000    2.570659    2.586379    2.671936
   11.700000    2.490198    2.495789    2.623303
   11.800000    2.390776    2.380239    2.533210
   11.900000    2.331517    2.324767    2.485685
   12.000000    2.356507    2.273094    2.511049
   12.100000    2.329873    2.212771    2.430453
   12.200000    2.240124    2.114332    2.276993
   12.300000    2.198385    1.994383    2.186974
   12.400000    2.088660    1.930683    2.159017
   12.500000    2.024745    1.886430    2.152755
   12.600000    1.973270    1.815301    2.142511
   12.700000    1.917198    1.756678    2.048719
   12.800000    1.887479    1.714859    1.961959
   12.900000    1.848503    1.706892    1.917230
   13.000000    1.838294    1.648938    1.873087
   13.500000    1.496321    1.438515    1.549044
   14.000000    1.388004    1.298280    1.365724
   14.500000    1.257825    1.120883    1.191550
   15.000000    1.192876    1.120930    1.237082
   15.500000    1.183290    1.080570    1.149987
   16.000000    1.042309    1.040397    1.030766
   16.500000    1.184622    1.124990    1.171078
   17.000000    1.189535    1.157107    1.183092
   17.500000    1.203603    1.158196    1.142190
   18.000000    1.276699    1.238813    1.222381
   18.500000    1.252493    1.275325    1.258810
   19.000000    1.185063    1.273798    1.306632
   19.500000    1.058380    0.985775    1.044509
   20.000000    0.918633    0.912589    0.993962
   20.500000    0.776822    0.722814    0.811077
   21.000000    0.698915    0.637567    0.681850
   21.500000    0.659250    0.594169    0.601583
   22.000000    0.571103    0.496434    0.557078
   22.500000    0.559052    0.504190    0.530099
   23.000000    0.495341    0.429318    0.501413
   23.500000    0.444012    0.408850    0.453090
   24.000000    0.417772    0.375462    0.409804
```

Every transition under 30 eV was moved up by the 0.726 eV that brings the gap to HSE06's, with its dipole kept, and ε₁ was found again. That takes the mean static permittivity from 3.73 to 3.50, with principal values from 3.38 to 3.67.

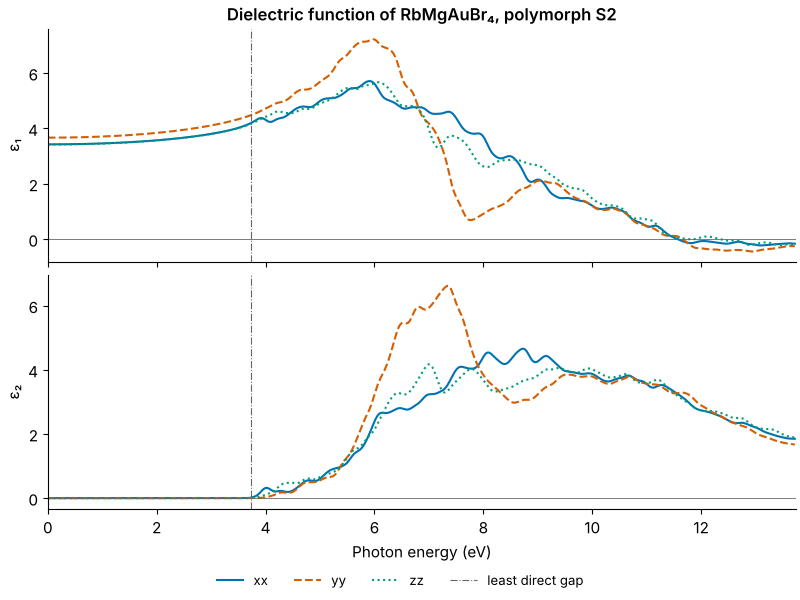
The real (top) and imaginary (bottom) diagonal parts of the dielectric tensor from independent transitions in r²SCAN+rVV10, moved up by 0.73 eV to HSE06's gap, smoothed by 0.05 eV.

The table gives the tensor that results, in the axes above, each value as a mean over 0.02 eV. The complex index is n + ik = √ε, the absorption coefficient is α = 4πk/λ, and the reflectance face on is |(√ε − 1)/(√ε + 1)|². In the table n, k and α are those of the mean of the tensor's diagonal, and R is the mean over its three principal polarisations.

| Energy (eV) | ε₁ xx | ε₁ yy | ε₁ zz | ε₁ xy | ε₁ xz | ε₁ yz | ε₂ xx | ε₂ yy | ε₂ zz | ε₂ xy | ε₂ xz | ε₂ yz | n | k | α (1/µm) | R (%) |
| --- | --- | --- | --- | --- | --- | --- | --- | --- | --- | --- | --- | --- | --- | --- | --- | --- |
| 0.0 | 3.42 | 3.67 | 3.42 | -0.01 | 0.03 | -0.04 | 0.00 | 0.00 | 0.00 | 0.00 | 0.00 | 0.00 | 1.871 | 0.000 | 0.00 | 9.2 |
| 0.5 | 3.43 | 3.68 | 3.42 | -0.01 | 0.03 | -0.04 | 0.00 | 0.00 | 0.00 | 0.00 | 0.00 | 0.00 | 1.874 | 0.000 | 0.00 | 9.2 |
| 1.0 | 3.46 | 3.71 | 3.45 | -0.01 | 0.04 | -0.04 | 0.00 | 0.00 | 0.00 | 0.00 | 0.00 | 0.00 | 1.881 | 0.000 | 0.00 | 9.3 |
| 1.5 | 3.50 | 3.76 | 3.50 | -0.01 | 0.04 | -0.04 | 0.00 | 0.00 | 0.00 | 0.00 | 0.00 | 0.00 | 1.893 | 0.000 | 0.00 | 9.5 |
| 2.0 | 3.57 | 3.84 | 3.56 | -0.01 | 0.04 | -0.04 | 0.00 | 0.00 | 0.00 | 0.00 | 0.00 | 0.00 | 1.912 | 0.000 | 0.00 | 9.8 |
| 2.5 | 3.66 | 3.95 | 3.66 | -0.01 | 0.04 | -0.05 | 0.00 | 0.00 | 0.00 | 0.00 | 0.00 | 0.00 | 1.939 | 0.000 | 0.00 | 10.2 |
| 2.8 | 3.74 | 4.04 | 3.74 | -0.01 | 0.04 | -0.06 | 0.00 | 0.00 | 0.00 | 0.00 | 0.00 | 0.00 | 1.959 | 0.000 | 0.00 | 10.5 |
| 2.9 | 3.77 | 4.07 | 3.77 | -0.01 | 0.04 | -0.06 | 0.00 | 0.00 | 0.00 | 0.00 | 0.00 | 0.00 | 1.967 | 0.000 | 0.00 | 10.6 |
| 3.0 | 3.80 | 4.11 | 3.80 | -0.01 | 0.04 | -0.06 | 0.00 | 0.00 | 0.00 | 0.00 | 0.00 | 0.00 | 1.975 | 0.000 | 0.00 | 10.7 |
| 3.1 | 3.84 | 4.14 | 3.83 | -0.01 | 0.04 | -0.06 | 0.00 | 0.00 | 0.00 | 0.00 | 0.00 | 0.00 | 1.984 | 0.000 | 0.00 | 10.9 |
| 3.2 | 3.87 | 4.19 | 3.87 | 0.00 | 0.04 | -0.07 | 0.00 | 0.00 | 0.00 | 0.00 | 0.00 | 0.00 | 1.994 | 0.000 | 0.00 | 11.0 |
| 3.3 | 3.92 | 4.23 | 3.91 | 0.00 | 0.03 | -0.07 | 0.00 | 0.00 | 0.00 | 0.00 | 0.00 | 0.00 | 2.005 | 0.000 | 0.00 | 11.2 |
| 3.4 | 3.96 | 4.28 | 3.96 | 0.00 | 0.03 | -0.08 | 0.00 | 0.00 | 0.00 | 0.00 | 0.00 | 0.00 | 2.017 | 0.000 | 0.00 | 11.4 |
| 3.5 | 4.02 | 4.33 | 4.01 | 0.00 | 0.03 | -0.08 | 0.00 | 0.00 | 0.00 | 0.00 | 0.00 | 0.00 | 2.030 | 0.000 | 0.00 | 11.5 |
| 3.6 | 4.08 | 4.39 | 4.07 | 0.00 | 0.02 | -0.09 | 0.00 | 0.00 | 0.00 | 0.00 | 0.00 | 0.00 | 2.045 | 0.000 | 0.00 | 11.8 |
| 3.7 | 4.16 | 4.45 | 4.14 | 0.01 | 0.00 | -0.10 | 0.00 | 0.00 | 0.00 | 0.00 | 0.00 | 0.00 | 2.062 | 0.000 | 0.00 | 12.0 |
| 3.8 | 4.26 | 4.53 | 4.22 | 0.02 | -0.02 | -0.12 | 0.04 | 0.00 | 0.01 | 0.00 | -0.01 | 0.00 | 2.083 | 0.003 | 0.13 | 12.3 |
| 3.9 | 4.40 | 4.62 | 4.33 | 0.04 | -0.07 | -0.15 | 0.16 | 0.00 | 0.04 | 0.01 | -0.08 | -0.01 | 2.109 | 0.017 | 0.65 | 12.7 |
| 4.0 | 4.31 | 4.72 | 4.42 | 0.05 | -0.01 | -0.18 | 0.36 | 0.03 | 0.11 | 0.05 | -0.18 | -0.04 | 2.118 | 0.039 | 1.59 | 12.9 |
| 4.1 | 4.20 | 4.82 | 4.50 | 0.03 | 0.07 | -0.19 | 0.24 | 0.06 | 0.16 | 0.08 | -0.16 | -0.09 | 2.122 | 0.037 | 1.52 | 12.9 |
| 4.2 | 4.35 | 4.92 | 4.63 | 0.02 | 0.06 | -0.21 | 0.20 | 0.13 | 0.28 | 0.12 | -0.20 | -0.15 | 2.153 | 0.047 | 2.00 | 13.4 |
| 4.3 | 4.37 | 4.95 | 4.58 | -0.09 | 0.21 | -0.13 | 0.24 | 0.19 | 0.45 | 0.15 | -0.24 | -0.23 | 2.153 | 0.068 | 2.98 | 13.4 |
| 4.4 | 4.47 | 5.03 | 4.55 | -0.14 | 0.28 | -0.06 | 0.18 | 0.16 | 0.47 | 0.05 | -0.10 | -0.22 | 2.166 | 0.062 | 2.76 | 13.6 |
| 4.5 | 4.64 | 5.21 | 4.54 | -0.10 | 0.23 | -0.02 | 0.23 | 0.18 | 0.48 | -0.01 | -0.05 | -0.18 | 2.191 | 0.068 | 3.11 | 14.0 |
| 4.6 | 4.76 | 5.38 | 4.64 | -0.05 | 0.24 | -0.05 | 0.35 | 0.32 | 0.45 | 0.01 | -0.08 | -0.19 | 2.221 | 0.084 | 3.92 | 14.4 |
| 4.7 | 4.80 | 5.40 | 4.73 | -0.08 | 0.29 | 0.05 | 0.51 | 0.48 | 0.58 | 0.03 | -0.08 | -0.24 | 2.234 | 0.117 | 5.57 | 14.7 |
| 4.8 | 4.75 | 5.41 | 4.68 | -0.09 | 0.36 | 0.13 | 0.57 | 0.50 | 0.62 | 0.01 | -0.05 | -0.11 | 2.228 | 0.127 | 6.16 | 14.6 |
| 4.9 | 4.82 | 5.52 | 4.78 | -0.10 | 0.40 | 0.03 | 0.51 | 0.49 | 0.57 | 0.00 | 0.05 | -0.04 | 2.247 | 0.116 | 5.77 | 14.8 |
| 5.0 | 5.01 | 5.69 | 4.92 | -0.08 | 0.41 | -0.01 | 0.60 | 0.55 | 0.66 | -0.02 | 0.12 | -0.09 | 2.286 | 0.132 | 6.69 | 15.4 |
| 5.1 | 5.08 | 5.82 | 4.95 | -0.09 | 0.40 | -0.01 | 0.77 | 0.64 | 0.74 | -0.01 | 0.20 | -0.10 | 2.304 | 0.155 | 8.02 | 15.7 |
| 5.2 | 5.09 | 5.96 | 5.07 | -0.09 | 0.35 | 0.04 | 0.90 | 0.66 | 0.78 | -0.04 | 0.29 | -0.15 | 2.324 | 0.167 | 8.82 | 16.1 |
| 5.3 | 5.11 | 6.31 | 5.20 | -0.09 | 0.30 | 0.08 | 0.92 | 0.74 | 0.85 | -0.02 | 0.31 | -0.05 | 2.360 | 0.178 | 9.56 | 16.6 |
| 5.4 | 5.21 | 6.53 | 5.37 | -0.17 | 0.31 | -0.01 | 0.99 | 1.09 | 1.02 | -0.05 | 0.38 | -0.05 | 2.398 | 0.215 | 11.78 | 17.2 |
| 5.5 | 5.38 | 6.63 | 5.47 | -0.17 | 0.24 | 0.01 | 1.08 | 1.26 | 1.26 | -0.24 | 0.50 | -0.09 | 2.427 | 0.247 | 13.78 | 17.7 |
| 5.6 | 5.47 | 6.92 | 5.42 | 0.10 | 0.09 | 0.00 | 1.36 | 1.54 | 1.50 | -0.35 | 0.59 | -0.11 | 2.455 | 0.299 | 16.95 | 18.4 |
| 5.7 | 5.45 | 7.09 | 5.42 | 0.35 | -0.12 | 0.06 | 1.46 | 1.93 | 1.54 | -0.07 | 0.54 | -0.11 | 2.469 | 0.333 | 19.24 | 18.7 |
| 5.8 | 5.63 | 7.14 | 5.56 | 0.15 | -0.24 | 0.07 | 1.62 | 2.40 | 1.72 | 0.22 | 0.41 | -0.05 | 2.501 | 0.382 | 22.48 | 19.3 |
| 5.9 | 5.73 | 7.15 | 5.55 | -0.08 | -0.25 | -0.04 | 1.97 | 2.70 | 1.95 | 0.11 | 0.27 | 0.00 | 2.517 | 0.438 | 26.20 | 19.8 |
| 6.0 | 5.65 | 7.26 | 5.65 | -0.01 | -0.22 | -0.15 | 2.41 | 3.23 | 2.11 | 0.03 | 0.16 | -0.19 | 2.539 | 0.509 | 30.92 | 20.4 |
| 6.1 | 5.28 | 7.01 | 5.67 | -0.02 | -0.19 | 0.06 | 2.69 | 3.74 | 2.47 | 0.08 | 0.13 | -0.36 | 2.517 | 0.589 | 36.45 | 20.7 |
| 6.2 | 5.05 | 6.91 | 5.57 | -0.05 | -0.12 | 0.24 | 2.64 | 4.01 | 2.81 | 0.12 | 0.02 | -0.28 | 2.499 | 0.631 | 39.64 | 20.8 |
| 6.3 | 4.99 | 6.84 | 5.35 | -0.19 | 0.02 | 0.35 | 2.69 | 4.51 | 3.11 | 0.14 | 0.08 | -0.16 | 2.490 | 0.690 | 44.07 | 21.1 |
| 6.4 | 4.89 | 6.55 | 5.05 | -0.26 | 0.02 | 0.41 | 2.79 | 5.14 | 3.29 | -0.01 | 0.19 | -0.04 | 2.464 | 0.759 | 49.24 | 21.4 |
| 6.5 | 4.72 | 5.83 | 4.78 | -0.21 | -0.03 | 0.39 | 2.82 | 5.53 | 3.24 | -0.11 | 0.26 | 0.19 | 2.400 | 0.804 | 52.98 | 21.1 |
| 6.6 | 4.71 | 5.45 | 4.81 | -0.17 | -0.13 | 0.26 | 2.73 | 5.39 | 3.23 | -0.15 | 0.34 | 0.25 | 2.372 | 0.798 | 53.36 | 20.9 |
| 6.7 | 4.78 | 5.37 | 4.82 | -0.14 | -0.40 | 0.21 | 2.83 | 5.70 | 3.42 | -0.28 | 0.25 | 0.39 | 2.385 | 0.835 | 56.73 | 21.4 |
| 6.8 | 4.76 | 4.76 | 4.70 | 0.14 | -0.33 | -0.04 | 2.93 | 6.02 | 3.70 | -0.29 | -0.07 | 0.48 | 2.355 | 0.896 | 61.76 | 21.9 |
| 6.9 | 4.76 | 4.32 | 4.48 | 0.14 | -0.16 | -0.20 | 3.13 | 5.86 | 3.98 | 0.03 | -0.07 | 0.35 | 2.322 | 0.931 | 65.11 | 22.1 |
| 7.0 | 4.57 | 4.20 | 3.97 | -0.06 | -0.13 | -0.28 | 3.25 | 5.92 | 4.24 | -0.03 | -0.11 | 0.32 | 2.282 | 0.979 | 69.49 | 22.3 |
| 7.1 | 4.52 | 3.93 | 3.37 | 0.01 | 0.05 | -0.49 | 3.23 | 6.12 | 3.98 | -0.06 | -0.13 | 0.21 | 2.223 | 1.000 | 71.94 | 22.0 |
| 7.2 | 4.53 | 3.54 | 3.26 | -0.04 | 0.15 | -0.52 | 3.32 | 6.40 | 3.45 | -0.08 | 0.03 | -0.15 | 2.187 | 1.003 | 73.22 | 21.7 |
| 7.3 | 4.58 | 2.99 | 3.60 | 0.01 | 0.12 | -0.26 | 3.40 | 6.58 | 3.23 | -0.11 | 0.21 | -0.29 | 2.178 | 1.011 | 74.78 | 21.9 |
| 7.4 | 4.62 | 2.08 | 3.76 | 0.06 | -0.07 | -0.12 | 3.71 | 6.63 | 3.47 | -0.09 | 0.29 | -0.21 | 2.152 | 1.069 | 80.19 | 23.0 |
| 7.5 | 4.39 | 1.50 | 3.69 | 0.05 | -0.17 | -0.16 | 4.02 | 6.03 | 3.65 | -0.02 | 0.21 | -0.13 | 2.094 | 1.090 | 82.87 | 23.1 |
| 7.6 | 4.04 | 1.13 | 3.59 | 0.02 | -0.22 | -0.24 | 4.12 | 5.74 | 3.80 | 0.01 | 0.10 | -0.26 | 2.040 | 1.115 | 85.90 | 23.2 |
| 7.7 | 3.87 | 0.69 | 3.40 | -0.09 | -0.14 | -0.07 | 4.04 | 5.13 | 3.98 | 0.02 | 0.05 | -0.39 | 1.972 | 1.112 | 86.75 | 23.0 |
| 7.8 | 3.79 | 0.68 | 3.07 | -0.09 | -0.19 | 0.10 | 4.03 | 4.52 | 4.04 | -0.13 | 0.04 | -0.32 | 1.925 | 1.090 | 86.19 | 22.3 |
| 7.9 | 3.83 | 0.80 | 2.75 | -0.01 | -0.08 | 0.15 | 4.09 | 4.11 | 3.91 | -0.13 | -0.08 | -0.20 | 1.896 | 1.064 | 85.22 | 21.5 |
| 8.0 | 3.75 | 0.90 | 2.62 | -0.02 | 0.02 | 0.14 | 4.43 | 3.83 | 3.67 | -0.14 | 0.08 | -0.11 | 1.882 | 1.057 | 85.67 | 21.0 |
| 8.1 | 3.29 | 1.05 | 2.59 | 0.04 | -0.11 | 0.10 | 4.59 | 3.61 | 3.44 | -0.19 | 0.14 | -0.04 | 1.847 | 1.050 | 86.19 | 20.3 |
| 8.2 | 3.01 | 1.13 | 2.74 | 0.12 | -0.14 | 0.00 | 4.39 | 3.48 | 3.30 | -0.17 | 0.09 | -0.02 | 1.826 | 1.020 | 84.79 | 19.6 |
| 8.3 | 2.90 | 1.20 | 2.84 | 0.21 | -0.13 | -0.03 | 4.25 | 3.31 | 3.35 | -0.09 | 0.06 | -0.07 | 1.820 | 0.999 | 84.07 | 19.1 |
| 8.4 | 2.96 | 1.29 | 2.85 | 0.16 | -0.15 | -0.04 | 4.14 | 3.15 | 3.41 | 0.07 | 0.09 | -0.06 | 1.823 | 0.979 | 83.34 | 18.7 |
| 8.5 | 3.02 | 1.46 | 2.87 | -0.01 | -0.22 | -0.13 | 4.30 | 2.99 | 3.44 | 0.07 | 0.04 | -0.10 | 1.842 | 0.971 | 83.65 | 18.5 |
| 8.6 | 2.86 | 1.69 | 2.88 | -0.04 | -0.19 | -0.13 | 4.53 | 2.97 | 3.54 | -0.05 | -0.07 | -0.23 | 1.859 | 0.989 | 86.25 | 18.7 |
| 8.7 | 2.59 | 1.82 | 2.82 | 0.02 | -0.08 | -0.06 | 4.67 | 3.05 | 3.64 | -0.14 | -0.07 | -0.27 | 1.857 | 1.019 | 89.87 | 19.2 |
| 8.8 | 2.13 | 1.85 | 2.73 | 0.14 | -0.07 | -0.05 | 4.61 | 3.07 | 3.70 | -0.14 | 0.04 | -0.35 | 1.822 | 1.040 | 92.78 | 19.4 |
| 8.9 | 2.05 | 2.01 | 2.69 | 0.19 | -0.22 | 0.09 | 4.23 | 3.08 | 3.73 | -0.01 | 0.04 | -0.42 | 1.811 | 1.015 | 91.60 | 18.9 |
| 9.0 | 2.18 | 2.12 | 2.67 | 0.10 | -0.20 | 0.21 | 4.24 | 3.23 | 3.82 | 0.06 | -0.12 | -0.40 | 1.837 | 1.025 | 93.48 | 19.2 |
| 9.1 | 2.07 | 2.11 | 2.57 | 0.08 | -0.11 | 0.32 | 4.42 | 3.41 | 3.97 | -0.01 | -0.15 | -0.34 | 1.842 | 1.068 | 98.51 | 20.1 |
| 9.2 | 1.74 | 2.03 | 2.35 | 0.15 | -0.02 | 0.38 | 4.43 | 3.50 | 4.03 | 0.02 | -0.15 | -0.21 | 1.805 | 1.104 | 102.95 | 20.6 |
| 9.3 | 1.58 | 2.05 | 2.26 | 0.10 | 0.02 | 0.33 | 4.23 | 3.59 | 4.00 | 0.12 | -0.07 | -0.12 | 1.784 | 1.105 | 104.14 | 20.6 |
| 9.4 | 1.47 | 1.95 | 2.09 | 0.00 | 0.00 | 0.31 | 4.09 | 3.77 | 4.09 | 0.11 | -0.06 | -0.12 | 1.763 | 1.129 | 107.54 | 20.9 |
| 9.5 | 1.49 | 1.76 | 1.93 | -0.04 | 0.04 | 0.33 | 3.95 | 3.86 | 3.98 | 0.05 | -0.03 | -0.11 | 1.735 | 1.132 | 109.02 | 20.9 |
| 9.6 | 1.47 | 1.60 | 1.87 | -0.02 | 0.01 | 0.38 | 3.94 | 3.85 | 3.95 | -0.01 | 0.03 | -0.09 | 1.717 | 1.140 | 110.89 | 21.0 |
| 9.7 | 1.42 | 1.47 | 1.81 | 0.04 | -0.05 | 0.43 | 3.91 | 3.81 | 3.90 | -0.03 | 0.02 | 0.01 | 1.694 | 1.143 | 112.33 | 21.0 |
| 9.8 | 1.38 | 1.42 | 1.81 | 0.08 | -0.05 | 0.40 | 3.86 | 3.77 | 3.95 | 0.03 | 0.00 | 0.10 | 1.688 | 1.144 | 113.66 | 21.0 |
| 9.9 | 1.34 | 1.33 | 1.66 | 0.02 | -0.04 | 0.35 | 3.89 | 3.80 | 4.06 | 0.07 | -0.01 | 0.16 | 1.676 | 1.169 | 117.26 | 21.5 |
| 10.0 | 1.20 | 1.20 | 1.45 | 0.01 | -0.03 | 0.30 | 3.88 | 3.80 | 4.02 | 0.03 | -0.01 | 0.20 | 1.642 | 1.188 | 120.42 | 21.8 |
| 10.1 | 1.09 | 1.07 | 1.33 | 0.05 | -0.01 | 0.23 | 3.78 | 3.70 | 3.93 | 0.05 | -0.01 | 0.25 | 1.603 | 1.186 | 121.42 | 21.7 |
| 10.2 | 1.09 | 1.05 | 1.24 | -0.01 | -0.03 | 0.14 | 3.67 | 3.61 | 3.84 | 0.11 | 0.05 | 0.23 | 1.581 | 1.172 | 121.15 | 21.3 |
| 10.3 | 1.13 | 1.07 | 1.22 | -0.06 | -0.07 | 0.09 | 3.62 | 3.54 | 3.75 | 0.04 | 0.00 | 0.19 | 1.573 | 1.156 | 120.68 | 20.9 |
| 10.4 | 1.15 | 1.12 | 1.22 | -0.04 | -0.03 | 0.08 | 3.70 | 3.61 | 3.77 | 0.03 | 0.01 | 0.13 | 1.586 | 1.164 | 122.70 | 21.1 |
| 10.5 | 1.05 | 1.03 | 1.15 | -0.06 | -0.06 | 0.11 | 3.73 | 3.67 | 3.80 | 0.01 | 0.04 | 0.07 | 1.576 | 1.185 | 126.13 | 21.6 |
| 10.6 | 0.99 | 0.97 | 1.04 | -0.05 | -0.10 | 0.21 | 3.80 | 3.73 | 3.88 | 0.00 | 0.02 | 0.07 | 1.570 | 1.211 | 130.14 | 22.2 |
| 10.7 | 0.77 | 0.78 | 0.79 | -0.08 | -0.10 | 0.23 | 3.83 | 3.81 | 3.81 | -0.01 | -0.01 | 0.18 | 1.529 | 1.249 | 135.49 | 23.2 |
| 10.8 | 0.64 | 0.57 | 0.74 | -0.07 | -0.10 | 0.21 | 3.69 | 3.69 | 3.62 | -0.08 | -0.04 | 0.22 | 1.479 | 1.240 | 135.69 | 23.1 |
| 10.9 | 0.59 | 0.54 | 0.75 | 0.00 | -0.07 | 0.17 | 3.66 | 3.60 | 3.60 | -0.11 | -0.06 | 0.30 | 1.467 | 1.234 | 136.30 | 22.9 |
| 11.0 | 0.43 | 0.48 | 0.71 | 0.05 | -0.06 | 0.05 | 3.57 | 3.57 | 3.58 | -0.07 | -0.05 | 0.34 | 1.441 | 1.239 | 138.18 | 23.1 |
| 11.1 | 0.47 | 0.42 | 0.68 | 0.04 | -0.07 | -0.03 | 3.41 | 3.54 | 3.63 | -0.04 | -0.07 | 0.27 | 1.430 | 1.233 | 138.74 | 23.0 |
| 11.2 | 0.49 | 0.30 | 0.49 | 0.04 | -0.04 | -0.02 | 3.50 | 3.55 | 3.72 | -0.04 | -0.07 | 0.22 | 1.422 | 1.262 | 143.25 | 23.7 |
| 11.3 | 0.31 | 0.15 | 0.22 | 0.05 | -0.03 | -0.02 | 3.53 | 3.44 | 3.60 | -0.04 | -0.05 | 0.21 | 1.371 | 1.286 | 147.25 | 24.6 |
| 11.4 | 0.15 | 0.11 | 0.13 | 0.08 | -0.06 | -0.04 | 3.44 | 3.32 | 3.39 | -0.01 | -0.06 | 0.24 | 1.326 | 1.276 | 147.39 | 24.6 |
| 11.5 | 0.06 | 0.12 | 0.09 | 0.05 | -0.03 | -0.09 | 3.32 | 3.25 | 3.27 | 0.04 | -0.11 | 0.22 | 1.299 | 1.263 | 147.24 | 24.5 |
| 11.6 | -0.03 | 0.09 | 0.03 | 0.00 | 0.03 | -0.11 | 3.22 | 3.29 | 3.15 | 0.03 | -0.07 | 0.17 | 1.275 | 1.263 | 148.49 | 24.7 |
| 11.7 | -0.10 | -0.06 | 0.03 | -0.02 | 0.00 | -0.11 | 3.09 | 3.29 | 3.03 | -0.02 | -0.04 | 0.15 | 1.243 | 1.261 | 149.51 | 24.9 |
| 11.8 | -0.16 | -0.22 | -0.02 | 0.01 | 0.01 | -0.12 | 2.93 | 3.21 | 2.93 | -0.04 | -0.06 | 0.13 | 1.203 | 1.257 | 150.31 | 25.2 |
| 11.9 | -0.11 | -0.33 | 0.01 | 0.04 | 0.04 | -0.11 | 2.78 | 3.02 | 2.79 | -0.02 | -0.04 | 0.09 | 1.166 | 1.227 | 148.01 | 24.7 |
| 12.0 | -0.07 | -0.32 | 0.07 | 0.04 | 0.01 | -0.07 | 2.73 | 2.89 | 2.72 | 0.02 | 0.00 | 0.09 | 1.157 | 1.202 | 146.20 | 24.1 |
| 12.1 | -0.07 | -0.37 | 0.10 | 0.00 | 0.00 | -0.09 | 2.70 | 2.80 | 2.72 | 0.00 | -0.01 | 0.12 | 1.146 | 1.194 | 146.43 | 24.0 |
| 12.2 | -0.10 | -0.37 | 0.08 | 0.02 | 0.00 | -0.14 | 2.65 | 2.67 | 2.72 | -0.03 | 0.00 | 0.10 | 1.130 | 1.187 | 146.80 | 24.0 |
| 12.3 | -0.13 | -0.38 | 0.02 | 0.04 | -0.02 | -0.12 | 2.59 | 2.61 | 2.69 | -0.02 | -0.01 | 0.04 | 1.112 | 1.182 | 147.36 | 24.1 |
| 12.4 | -0.16 | -0.41 | -0.02 | 0.04 | -0.01 | -0.08 | 2.52 | 2.52 | 2.64 | -0.01 | -0.02 | 0.04 | 1.088 | 1.176 | 147.75 | 24.3 |
| 12.5 | -0.17 | -0.42 | -0.07 | 0.06 | -0.03 | -0.10 | 2.42 | 2.41 | 2.56 | 0.00 | -0.02 | 0.07 | 1.062 | 1.159 | 146.86 | 24.2 |
| 12.6 | -0.12 | -0.39 | -0.04 | 0.05 | -0.02 | -0.13 | 2.34 | 2.34 | 2.49 | 0.04 | -0.05 | 0.04 | 1.051 | 1.136 | 145.01 | 23.6 |
| 12.7 | -0.08 | -0.39 | -0.06 | 0.00 | 0.02 | -0.10 | 2.34 | 2.28 | 2.51 | 0.04 | -0.03 | 0.01 | 1.051 | 1.131 | 145.63 | 23.5 |
| 12.8 | -0.15 | -0.40 | -0.17 | 0.00 | -0.01 | -0.09 | 2.35 | 2.23 | 2.46 | -0.02 | 0.00 | 0.00 | 1.029 | 1.141 | 148.01 | 24.1 |
| 12.9 | -0.18 | -0.45 | -0.22 | 0.05 | -0.02 | -0.06 | 2.25 | 2.15 | 2.31 | 0.00 | -0.04 | 0.00 | 0.993 | 1.127 | 147.31 | 24.3 |
| 13.0 | -0.20 | -0.44 | -0.18 | 0.04 | 0.01 | -0.05 | 2.22 | 2.02 | 2.20 | 0.03 | -0.02 | 0.01 | 0.973 | 1.104 | 145.43 | 24.0 |
| 13.1 | -0.24 | -0.39 | -0.13 | 0.03 | -0.01 | -0.06 | 2.12 | 1.95 | 2.16 | 0.03 | -0.02 | 0.04 | 0.959 | 1.082 | 143.64 | 23.5 |
| 13.2 | -0.21 | -0.36 | -0.11 | 0.02 | -0.01 | -0.10 | 2.04 | 1.90 | 2.15 | 0.05 | -0.03 | 0.02 | 0.953 | 1.066 | 142.59 | 23.1 |
| 13.3 | -0.20 | -0.35 | -0.15 | -0.02 | 0.00 | -0.08 | 1.99 | 1.83 | 2.15 | 0.04 | -0.04 | -0.04 | 0.941 | 1.058 | 142.56 | 23.1 |
| 13.4 | -0.18 | -0.31 | -0.21 | -0.01 | 0.03 | -0.02 | 1.93 | 1.77 | 2.08 | 0.01 | -0.03 | 0.01 | 0.924 | 1.043 | 141.72 | 22.9 |
| 13.5 | -0.17 | -0.28 | -0.21 | 0.01 | 0.01 | -0.07 | 1.90 | 1.73 | 1.98 | 0.02 | 0.00 | 0.04 | 0.911 | 1.025 | 140.27 | 22.6 |
| 13.6 | -0.15 | -0.25 | -0.18 | -0.01 | 0.00 | -0.09 | 1.85 | 1.70 | 1.92 | 0.02 | -0.01 | 0.02 | 0.906 | 1.007 | 138.84 | 22.0 |
| 13.7 | -0.16 | -0.26 | -0.19 | 0.00 | 0.01 | -0.09 | 1.85 | 1.67 | 1.89 | 0.01 | -0.01 | -0.01 | 0.898 | 1.004 | 139.48 | 22.2 |
| 14.0 | -0.19 | -0.20 | -0.20 | -0.01 | -0.01 | -0.07 | 1.66 | 1.61 | 1.79 | 0.01 | -0.02 | -0.02 | 0.867 | 0.974 | 138.20 | 21.8 |
| 14.5 | -0.01 | -0.07 | -0.14 | 0.03 | 0.03 | -0.07 | 1.48 | 1.38 | 1.49 | 0.01 | -0.02 | -0.04 | 0.832 | 0.873 | 128.26 | 19.2 |
| 15.0 | 0.03 | -0.03 | 0.02 | 0.02 | 0.01 | -0.03 | 1.24 | 1.20 | 1.31 | 0.04 | 0.03 | -0.01 | 0.793 | 0.788 | 119.88 | 17.4 |
| 15.5 | 0.17 | 0.18 | 0.20 | -0.02 | -0.03 | -0.04 | 1.29 | 1.12 | 1.19 | -0.01 | -0.03 | -0.08 | 0.837 | 0.718 | 112.81 | 14.0 |
| 16.0 | 0.22 | 0.21 | 0.20 | 0.03 | 0.00 | 0.00 | 1.22 | 1.13 | 1.20 | 0.00 | -0.04 | -0.06 | 0.840 | 0.705 | 114.39 | 13.5 |
| 16.5 | 0.28 | 0.30 | 0.26 | 0.00 | 0.02 | 0.05 | 1.04 | 1.02 | 1.06 | 0.03 | -0.05 | -0.07 | 0.824 | 0.631 | 105.56 | 11.5 |
| 17.0 | 0.47 | 0.42 | 0.49 | 0.00 | 0.04 | 0.09 | 1.16 | 1.06 | 1.14 | 0.01 | 0.05 | -0.01 | 0.913 | 0.614 | 105.71 | 9.6 |
| 17.5 | 0.40 | 0.43 | 0.40 | -0.01 | -0.02 | 0.08 | 1.22 | 1.17 | 1.27 | 0.01 | -0.01 | 0.01 | 0.920 | 0.661 | 117.33 | 10.8 |
| 18.0 | 0.35 | 0.39 | 0.35 | 0.01 | -0.04 | 0.02 | 1.19 | 1.15 | 1.15 | -0.03 | -0.01 | 0.08 | 0.889 | 0.655 | 119.43 | 11.0 |
| 18.5 | 0.37 | 0.38 | 0.42 | 0.05 | -0.03 | -0.01 | 1.19 | 1.19 | 1.19 | -0.01 | -0.02 | -0.01 | 0.907 | 0.655 | 122.90 | 10.8 |
| 19.0 | 0.31 | 0.32 | 0.36 | 0.02 | 0.02 | 0.00 | 1.27 | 1.26 | 1.26 | 0.00 | 0.00 | 0.04 | 0.903 | 0.699 | 134.63 | 12.1 |
| 19.5 | 0.12 | 0.10 | 0.24 | -0.02 | 0.02 | 0.00 | 1.28 | 1.30 | 1.28 | 0.03 | -0.04 | 0.00 | 0.851 | 0.757 | 149.67 | 14.9 |
| 20.0 | 0.02 | -0.07 | 0.01 | -0.01 | 0.01 | 0.02 | 1.13 | 1.13 | 1.13 | 0.02 | 0.01 | -0.01 | 0.747 | 0.757 | 153.35 | 17.6 |
| 20.5 | -0.04 | -0.06 | 0.00 | -0.01 | 0.01 | 0.01 | 0.98 | 0.96 | 1.06 | -0.01 | -0.03 | 0.01 | 0.696 | 0.719 | 149.29 | 18.0 |
| 21.0 | -0.03 | -0.10 | -0.09 | -0.01 | 0.01 | -0.01 | 0.85 | 0.83 | 0.92 | 0.00 | 0.00 | -0.01 | 0.631 | 0.686 | 145.98 | 19.4 |
| 21.5 | 0.01 | -0.04 | -0.08 | 0.01 | 0.00 | 0.01 | 0.73 | 0.70 | 0.75 | 0.00 | 0.00 | 0.00 | 0.588 | 0.617 | 134.39 | 19.0 |
| 22.0 | 0.07 | 0.01 | 0.01 | 0.00 | -0.01 | 0.01 | 0.67 | 0.63 | 0.63 | 0.00 | 0.00 | 0.00 | 0.580 | 0.554 | 123.61 | 17.3 |
| 22.5 | 0.07 | 0.03 | 0.06 | 0.00 | 0.00 | 0.00 | 0.59 | 0.55 | 0.56 | 0.00 | 0.00 | -0.01 | 0.557 | 0.509 | 116.13 | 17.0 |
| 23.0 | 0.12 | 0.11 | 0.11 | 0.00 | 0.00 | -0.01 | 0.57 | 0.51 | 0.56 | 0.01 | -0.01 | 0.00 | 0.580 | 0.471 | 109.84 | 14.7 |
| 23.5 | 0.11 | 0.12 | 0.13 | 0.00 | 0.01 | 0.01 | 0.53 | 0.45 | 0.51 | 0.01 | -0.01 | -0.01 | 0.559 | 0.442 | 105.32 | 14.9 |
| 24.0 | 0.13 | 0.16 | 0.14 | -0.01 | 0.01 | 0.00 | 0.47 | 0.42 | 0.47 | 0.01 | 0.00 | 0.01 | 0.556 | 0.408 | 99.24 | 14.0 |
| 24.5 | 0.16 | 0.18 | 0.16 | 0.00 | -0.01 | 0.00 | 0.43 | 0.39 | 0.44 | 0.00 | 0.00 | 0.00 | 0.554 | 0.379 | 94.17 | 13.4 |
| 25.0 | 0.16 | 0.19 | 0.18 | -0.01 | 0.00 | 0.01 | 0.40 | 0.37 | 0.40 | 0.01 | 0.00 | 0.01 | 0.549 | 0.353 | 89.53 | 13.0 |

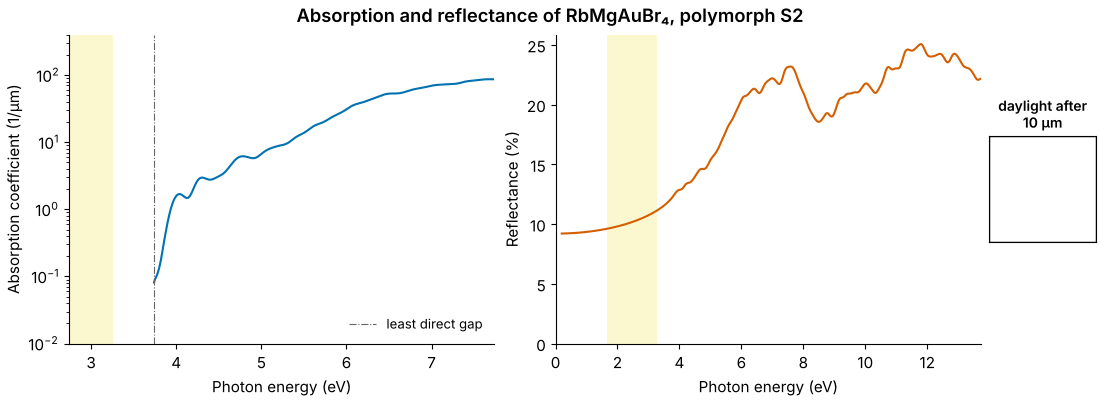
The absorption coefficient of the mean permittivity (left), and the reflectance face on as a mean over polarisations, smoothed by 0.05 eV (middle), moved up by 0.73 eV to HSE06's gap. Yellow marks the visible range. The square is the colour of daylight after 10 µm of the crystal, with no loss to reflection.

Daylight that has passed 10 µm of the crystal has the CIELAB coordinates L* 100, a* 0, b* 0, which is colourless. With no shift it has L* 100, a* 0, b* 1, which is colourless. Daylight and the eye are the CIE's standards, D65 and the observer of 1931. Excitons, which are left out, absorb below the gap, and so could colour it.

These are the most prominent peaks of the mean ε₂ between bands below 14 eV, after smoothing by 0.1 eV. The shares are those of the transitions within 0.25 eV of each, by the shells on which they start and end.

| Energy (eV) | ε₂ | Largest shares |
| --- | --- | --- |
| 7.48 | 4.55 | Br p → Br p 16% and Au d → Br p 10% |

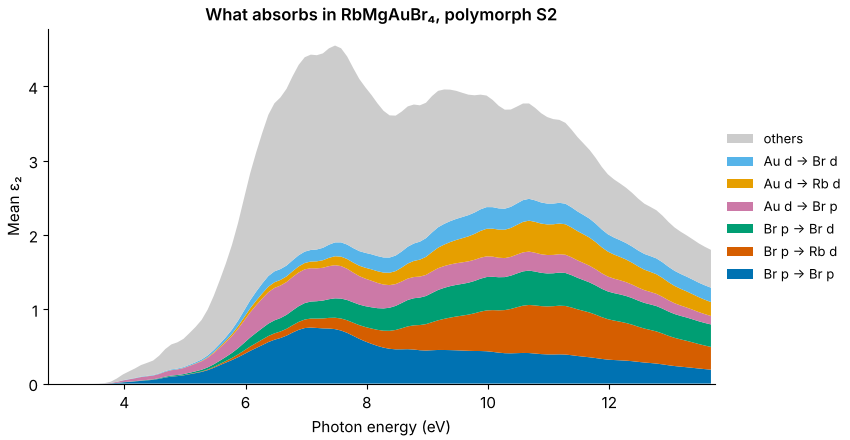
The mean ε₂, moved up by 0.73 eV to HSE06's gap, smoothed by 0.1 eV and split by the shells on which its transitions start and end. The shares are those at the coarser mesh's points, by the states' weights in the atoms' spheres.

#### Energy loss and films

A fast electron loses energy in proportion to −Im(1/ε), which peaks at a plasmon, where ε₁ passes through zero. A peak at which ε₁ stays far from zero comes from transitions between bands, and the main plasmon can lie above the range shown. Local fields, which are left out, move such peaks, and transitions above 30 eV count here only by their static part. The curve is highest near the end of its range, and isn't reliable there, since local fields can damp such a rise strongly and the calculated bands are running out.

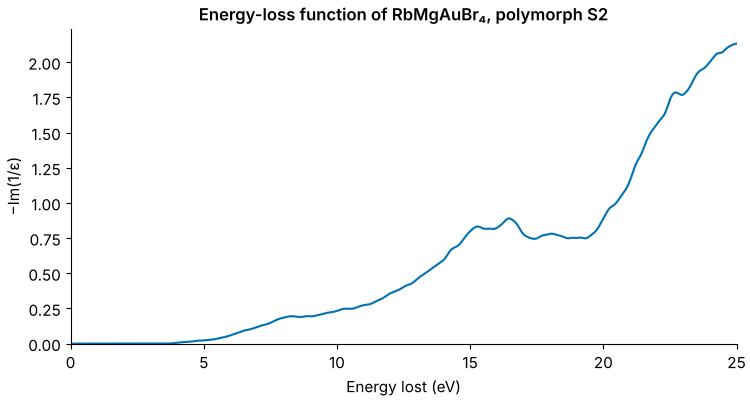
The loss function of the mean permittivity, as fast electrons would see it at small angles, moved up by 0.73 eV to HSE06's gap, smoothed by 0.1 eV.

A free-standing film of thickness d passes the share |(1 − r²) e^(iδ) / (1 − r² e^(2iδ))|² of the light, with r = (√ε − 1)/(√ε + 1) and δ = 2π √ε d/λ. The table gives it in %, for the mean permittivity.

| Wavelength (nm) | 50 nm | 200 nm | 1000 nm |
| --- | --- | --- | --- |
| 193 | 5.3 | 0.0 | 0.0 |
| 248 | 63.7 | 18.4 | 0.1 |
| 355 | 64.1 | 73.5 | 64.1 |
| 405 | 64.8 | 99.0 | 82.1 |
| 486 | 68.5 | 68.4 | 100.0 |
| 589 | 73.8 | 75.7 | 67.3 |
| 656 | 76.9 | 89.7 | 87.4 |
| 1064 | 88.7 | 77.6 | 69.0 |
| 1550 | 94.1 | 68.9 | 70.1 |
| 2500 | 97.6 | 77.3 | 69.0 |

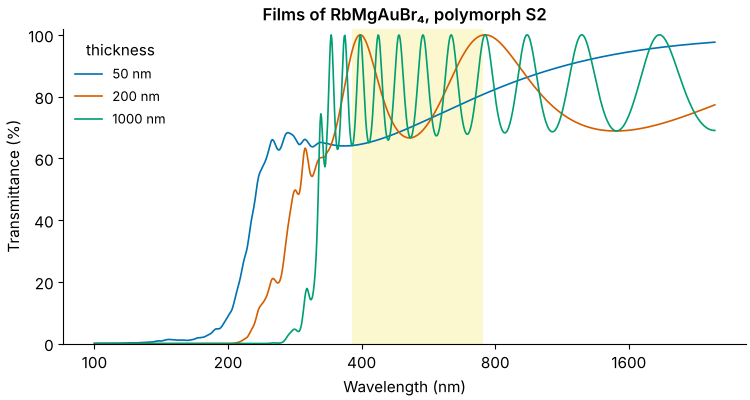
The transmittance of free-standing films of fine grains, with their interference fringes, moved up by 0.73 eV to HSE06's gap. Yellow marks the visible range.

#### Refractive index

Under the gap the principal indices are the roots of the tensor's eigenvalues, and the birefringence is the greatest less the least. The lattice's part, which lowers the index in the infrared, is left out.

| Wavelength (nm) | Least | Middle | Greatest | Mean | Birefringence |
| --- | --- | --- | --- | --- | --- |
| 355 | 1.992 | 2.007 | 2.085 | 2.028 | 0.093 |
| 405 | 1.944 | 1.962 | 2.035 | 1.980 | 0.091 |
| 486 | 1.906 | 1.925 | 1.993 | 1.941 | 0.087 |
| 589 | 1.882 | 1.902 | 1.966 | 1.917 | 0.084 |
| 656 | 1.873 | 1.892 | 1.956 | 1.907 | 0.082 |
| 1064 | 1.852 | 1.870 | 1.931 | 1.884 | 0.079 |
| 1550 | 1.845 | 1.863 | 1.923 | 1.877 | 0.078 |
| 2500 | 1.841 | 1.860 | 1.919 | 1.873 | 0.077 |
| 5000 | 1.840 | 1.858 | 1.917 | 1.871 | 0.077 |

The Abbe number is (n₅₈₉ − 1)/(n₄₈₆ − n₆₅₆) = 0.9167/0.03428 = 27. Infrared phonons and excitons, which are missing, would both lower it.

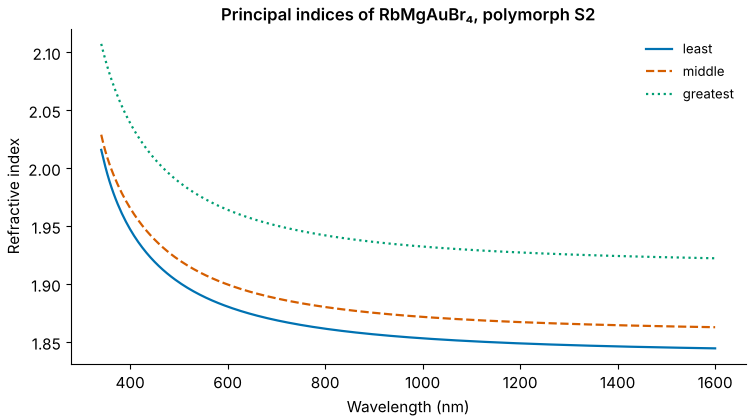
The three principal refractive indices where the crystal doesn't absorb by direct transitions, moved up by 0.73 eV to HSE06's gap. The lattice's part is left out.

Up to 2.80 eV the mean permittivity fits Sellmeier's form n² = 1.9650 + 1.5364 λ²/(λ² − 0.03522), with λ in µm, and misses by 1.1e-04 as a root mean square. From it come the group index, n − λ dn/dλ, and the dispersion of the group velocity, λ³/(2πc²) d²n/dλ². The lattice's part, which turns the dispersion negative in the infrared, is left out.

| Wavelength (nm) | Index | Group index | Dispersion (fs²/mm) |
| --- | --- | --- | --- |
| 486 | 1.942 | 2.105 | 507 |
| 589 | 1.917 | 2.018 | 357 |
| 656 | 1.907 | 1.986 | 301 |
| 1064 | 1.884 | 1.911 | 159 |
| 1550 | 1.877 | 1.890 | 104 |
| 2500 | 1.874 | 1.878 | 62 |

#### Excitons

The gap is indirect, so this is the exciton between the two band edges, and not the one that light makes directly. The band structure's run gave the edges' curvatures along x, y and z, as inverse masses in units of the free electron's: 0.299, 0.210, 0.231 for holes and 1.659, 1.984, 1.596 for electrons. Their means are 0.247 and 1.746, so the reduced mass is μ = 1/(0.247 + 1.746) = 0.502. With the electronic permittivity ε = 3.50, the hydrogen model binds an exciton by 13.606 eV × μ/ε² = 557 meV, at a radius of 0.529 Å × ε/μ = 3.7 Å. That radius is under 8 Å, the least at which the model is trusted here, so the number only says that the exciton is tightly bound.

#### As a solar absorber

A film of thickness d with a mirror behind it absorbs the share 1 − exp(−2αd) of each energy in the standard spectrum AM1.5G (ASTM G173, 1000 W/m²), which gives its short-circuit current J. Its dark current is taken as the emission of a perfect absorber with its gap of 3.6666 eV, without spin–orbit coupling, at 300 K: J₀ = 2πq (kT)³ (x² + 2x + 2) exp(−x)/(h³c²) = 1.41e-55 mA/cm², with q the electron's charge and x the gap over kT. So a weak edge lowers the current, and isn't allowed to raise the open-circuit voltage, V = kT ln(J/J₀ + 1)/q. The efficiency is the greatest power on the diode's curve, J × V × the fill factor, over the sunlight's. All the sunlight above the gap would give 0.2 mA/cm² and 0.7%, which is Shockley and Queisser's limit. Defects, reflection and transport are left out.

| Thickness (nm) | J (mA/cm²) | Share of the light above the gap (%) | V (V) | Fill factor | Efficiency (%) |
| --- | --- | --- | --- | --- | --- |
| 50 | 0.01 | 2 | 3.129 | 0.952 | 0.0 |
| 100 | 0.01 | 5 | 3.146 | 0.953 | 0.0 |
| 200 | 0.02 | 9 | 3.162 | 0.953 | 0.1 |
| 500 | 0.04 | 18 | 3.181 | 0.953 | 0.1 |
| 1000 | 0.06 | 27 | 3.192 | 0.953 | 0.2 |
| 2000 | 0.08 | 38 | 3.201 | 0.953 | 0.3 |
| 5000 | 0.11 | 53 | 3.209 | 0.953 | 0.3 |

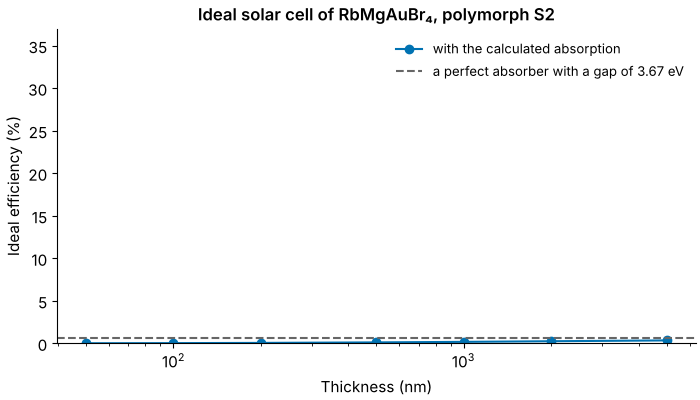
An ideal solar cell's efficiency against the film's thickness, with two passes of the light and a perfect absorber's dark current.

#### Error bars

Each value was found again from the coarser mesh's spectrum, and with the gap raised by its own error bar. Its error bar is the root of the sum of the two changes' squares. That covers the sampling of the Brillouin zone alone. The last column has each value with r²SCAN+rVV10's own gap, and so shows how much it hangs on the functional. Neither covers excitons, local fields or the lattice's motion.

|  | Finer mesh | Coarser mesh | Gap raised by its error bar | ± | With no shift |
| --- | --- | --- | --- | --- | --- |
| Mean electronic permittivity after the shift | 3.501 | 3.516 | 3.501 | 0.015 | 3.726 |
| Least principal permittivity | 3.383 | 3.388 | 3.382 | 0.005 | 3.592 |
| Greatest principal permittivity | 3.671 | 3.706 | 3.671 | 0.035 | 3.919 |
| Mean index at 589 nm | 1.9167 | 1.9214 | 1.9165 | 0.0047 | 1.9939 |
| Birefringence at 589 nm without local fields | 0.0838 | 0.0927 | 0.0837 | 0.0089 | 0.0929 |
| Abbe number | 26.7 | 26.4 | 26.8 | 0.4 | 19.3 |
| Energy at which absorption first reaches 1 per µm (eV) | 3.934 | 3.999 | 3.936 | 0.065 | 3.231 |
| Absorption 0.5 eV above the least direct gap (1/µm) | 2.55 | 2.87 | 2.55 | 0.33 | 2.09 |
| Absorption 1 eV above the least direct gap (1/µm) | 6.01 | 8.05 | 6.02 | 2.04 | 5.05 |
| Ideal solar efficiency of a 500 nm film (%) | 0.12 | 0.12 | 0.11 | 0.00 | 2.34 |
| Ideal solar efficiency of a 2 µm film (%) | 0.25 | 0.29 | 0.24 | 0.04 | 3.39 |
| Solar limit of a perfect absorber with the same gap (%) | 0.66 | 0.66 | 0.65 | 0.01 | 5.34 |
| Reflectance at 589 nm (%) | 9.88 | 9.95 | 9.88 | 0.07 | 11.02 |

The error bar of HSE06's gaps is the 0.0020 eV between its two meshes, and covers the mesh alone.

#### Limits

The least gap is 0.07 eV under the least direct one, and absorption between the two, which needs a phonon, is left out.

The shift rests on HSE06. Another hybrid can give another gap, which the error bars don't cover.

The exciton's radius is too small for the hydrogen model, so its binding is only a rough size.

Local fields differ between the axes, so they can change the birefringence by far more than its error bar here. A self-consistent response to a field includes them, and this spectrum doesn't.

Gaussians at a few k-points give the absorption just above the edge as separate bumps, and what they spill under the least direct gap is cut from ε₂ but kept in ε₁. So the onset and any thin film's efficiency are rough.



Further known sources of error: the limited number of empty bands.

## Carrier masses of RbMgAuBr4 (S2)

The bands are VASP's, in r²SCAN, with a Hubbard U where the polymorph has one.

The values are those of state S2, which stands for the polymorph.

### The bands

The cell, in Å, is the one relaxed in r²SCAN+rVV10, with 56 atoms. Tensors below are in its Cartesian frame, directions in square brackets are the nearest short multiples of its vectors, within 8°, and k-points are fractions of its reciprocal vectors.

```
    6.8341    -0.0074    -0.0056
    0.5862    14.0052    -0.0024
    0.5562     4.9316    17.3902
```

The density was found in r²SCAN without spin–orbit coupling, in VASP, with plane waves to 500 eV on a 4×2×2 mesh. rVV10, which serves the forces, is left out.

VASP printed these iterations, with the energy, its change and the residuals:

```
       N       E                     dE             d eps       ncg     rms          rms(c)
DAV:   1    -0.106086625593E+04   -0.10609E+04   -0.11247E+01 10215   0.224E+01    0.137E+01
DAV:   2    -0.106090318464E+04   -0.36929E-01   -0.25211E+00 10605   0.447E+00    0.844E+00
DAV:   3    -0.106071640603E+04    0.18678E+00   -0.42829E-01 12540   0.438E+00    0.738E+00
DAV:   4    -0.106074475986E+04   -0.28354E-01   -0.36773E-01 10590   0.139E+00    0.473E+00
DAV:   5    -0.106072681784E+04    0.17942E-01   -0.49425E-02 12705   0.125E+00    0.854E-01
DAV:   6    -0.106071677735E+04    0.10040E-01   -0.15394E-02 12750   0.783E-01    0.101E+00
DAV:   7    -0.106071685224E+04   -0.74889E-04   -0.16438E-02 12525   0.455E-01    0.134E+00
DAV:   8    -0.106071694173E+04   -0.89489E-04   -0.26894E-03 12225   0.232E-01    0.108E+00
DAV:   9    -0.106071591993E+04    0.10218E-02   -0.13119E-03  9075   0.245E-01    0.149E-01
DAV:  10    -0.106071580745E+04    0.11248E-03   -0.17367E-03  9870   0.122E-01    0.476E-01
DAV:  11    -0.106071558639E+04    0.22106E-03   -0.10958E-04  4890   0.952E-02    0.329E-01
DAV:  12    -0.106071544950E+04    0.13688E-03   -0.74654E-04  8295   0.817E-02    0.947E-02
DAV:  13    -0.106071545030E+04   -0.79284E-06   -0.15576E-04  5070   0.944E-02    0.629E-02
DAV:  14    -0.106071546980E+04   -0.19500E-04   -0.12922E-04  4500   0.658E-02    0.730E-02
DAV:  15    -0.106071547885E+04   -0.90557E-05   -0.71697E-05  4500   0.683E-02
   1 F= -.10607155E+04 E0= -.10607155E+04  d E =-.434776E-22
```

Transport needs the bands' slopes within a few kT of each edge, which a uniform mesh smooths over where a valley is narrow. So the levels were found on a 6×4×4 mesh, and its spacing was then halved, up to three times, wherever a band bends sharply near an edge. That gave 59 distinct k-points, 52 of them on the uniform mesh. 25 valence and 8 conduction bands come within 1.2 eV of the edges, and BoltzTraP2 fitted each by a Fourier series that reaches 128 Å in real space. The density, the levels and the fit took 8310 s on 60 CPUs (AMD EPYC).

These are the levels in eV that VASP returned at those k-points, beginning with the nearest to either edge. V1 is the highest valence level and C1 the lowest conduction level.

| k | V3 | V2 | V1 | C1 | C2 | C3 |
| --- | --- | --- | --- | --- | --- | --- |
| (0, 0, 0) | 0.5105 | 0.7350 | 0.7421 | 3.7917 | 4.3034 | 4.3180 |
| (0.333, 0.25, 0.5) | 0.5245 | 0.6730 | 0.8175 | 4.2054 | 4.4292 | 4.5325 |
| (0.333, 0, 0.5) | 0.5389 | 0.6756 | 0.8168 | 4.1999 | 4.4136 | 4.4858 |
| (0.333, 0, 0.25) | 0.5354 | 0.6718 | 0.8151 | 4.1925 | 4.4139 | 4.4925 |
| (0.333, 0.25, −0.25) | 0.5248 | 0.6748 | 0.8148 | 4.1979 | 4.4291 | 4.5465 |
| (0, 0, 0.125) | 0.5079 | 0.7280 | 0.7464 | 3.8036 | 4.2664 | 4.3331 |
| (0.5, 0, 0.5) | 0.5372 | 0.6847 | 0.8092 | 4.3343 | 4.4667 | 4.6208 |
| (0.333, 0.25, 0.25) | 0.5259 | 0.6922 | 0.8067 | 4.1982 | 4.4289 | 4.5364 |
| (0.333, 0, −0.25) | 0.5372 | 0.6978 | 0.8063 | 4.1846 | 4.4151 | 4.5056 |
| (0.167, 0.25, −0.25) | 0.5023 | 0.6686 | 0.8058 | 3.9963 | 4.3058 | 4.4085 |
| (0.333, 0, 0) | 0.5341 | 0.6952 | 0.8043 | 4.1780 | 4.4155 | 4.5111 |
| (0.333, 0.25, 0) | 0.5258 | 0.6944 | 0.8035 | 4.1911 | 4.4289 | 4.5491 |
| (0.5, 0, 0.25) | 0.5349 | 0.6914 | 0.8034 | 4.3310 | 4.4675 | 4.6213 |
| (0.167, 0.25, 0.5) | 0.5058 | 0.6764 | 0.8012 | 4.0166 | 4.3021 | 4.3688 |
| (0.333, 0.5, −0.25) | 0.5136 | 0.6817 | 0.8006 | 4.2167 | 4.4161 | 4.5921 |
| (0, 0.125, 0) | 0.5082 | 0.7219 | 0.7538 | 3.8157 | 4.2755 | 4.3495 |
| (0.167, 0.25, 0) | 0.5121 | 0.6893 | 0.7983 | 3.9677 | 4.3274 | 4.4313 |
| (0.333, −0.25, 0.25) | 0.5308 | 0.6829 | 0.7980 | 4.2136 | 4.4012 | 4.5294 |
| (0.333, −0.25, 0) | 0.5260 | 0.6800 | 0.7979 | 4.2033 | 4.4005 | 4.5460 |
| (0.167, 0, 0.5) | 0.5155 | 0.6742 | 0.7978 | 3.9955 | 4.2284 | 4.3627 |
| (0.5, 0, 0) | 0.5323 | 0.6991 | 0.7967 | 4.3279 | 4.4682 | 4.6217 |
| (0.5, 0.25, −0.25) | 0.5244 | 0.6889 | 0.7958 | 4.3323 | 4.4756 | 4.6416 |
| (0, 0.125, 0.125) | 0.5090 | 0.7295 | 0.7482 | 3.8190 | 4.2922 | 4.3178 |
| (0.333, 0.5, 0) | 0.5160 | 0.6835 | 0.7953 | 4.2157 | 4.4142 | 4.5911 |
| (0.167, 0.5, 0) | 0.5053 | 0.6769 | 0.7945 | 4.0498 | 4.2626 | 4.5049 |
| (0.167, 0.5, −0.25) | 0.4998 | 0.6847 | 0.7940 | 4.0552 | 4.2692 | 4.4864 |
| (0.5, 0.25, 0.5) | 0.5270 | 0.7004 | 0.7935 | 4.3342 | 4.4746 | 4.6383 |
| (0.167, 0, −0.25) | 0.5156 | 0.6962 | 0.7933 | 3.9444 | 4.3067 | 4.3597 |
| (0.333, 0.5, 0.5) | 0.5173 | 0.7034 | 0.7925 | 4.2202 | 4.4174 | 4.5814 |
| (0.167, 0.25, 0.25) | 0.5155 | 0.6983 | 0.7923 | 3.9840 | 4.3392 | 4.3767 |
| (0.167, 0, 0.25) | 0.5179 | 0.6843 | 0.7905 | 3.9636 | 4.2625 | 4.3706 |
| (0.5, 0.25, 0) | 0.5214 | 0.6953 | 0.7896 | 4.3296 | 4.4762 | 4.6408 |
| (0.333, −0.25, −0.25) | 0.5261 | 0.7075 | 0.7888 | 4.2040 | 4.4022 | 4.5406 |
| (0.333, −0.25, 0.5) | 0.5308 | 0.7102 | 0.7887 | 4.2143 | 4.4034 | 4.5239 |
| (0.083, 0, 0) | 0.5126 | 0.7199 | 0.7618 | 3.8271 | 4.3056 | 4.3355 |
| (0.5, 0.25, 0.25) | 0.5240 | 0.7075 | 0.7865 | 4.3315 | 4.4753 | 4.6376 |
| (0.167, 0.5, 0.25) | 0.5128 | 0.7000 | 0.7860 | 4.0540 | 4.2740 | 4.4789 |
| (0.333, 0.5, 0.25) | 0.5186 | 0.7073 | 0.7856 | 4.2191 | 4.4156 | 4.5807 |
| (0.167, 0.5, 0.5) | 0.5085 | 0.7072 | 0.7849 | 4.0598 | 4.2809 | 4.4633 |
| (0.167, −0.25, 0.25) | 0.5193 | 0.6837 | 0.7849 | 4.0317 | 4.2535 | 4.3866 |
| (0.167, 0, 0) | 0.5194 | 0.7071 | 0.7842 | 3.9218 | 4.3273 | 4.3744 |
| (0.167, −0.25, 0) | 0.5139 | 0.6943 | 0.7813 | 3.9983 | 4.2637 | 4.4349 |
| (0.5, 0.5, 0) | 0.5104 | 0.6973 | 0.7792 | 4.3314 | 4.4838 | 4.6637 |
| (0.167, −0.25, 0.5) | 0.5173 | 0.7088 | 0.7790 | 4.0313 | 4.2779 | 4.3546 |
| (0, 0, 0.25) | 0.5019 | 0.7161 | 0.7510 | 3.8363 | 4.2052 | 4.3402 |
| (0.5, 0.5, 0.25) | 0.5134 | 0.7081 | 0.7767 | 4.3329 | 4.4835 | 4.6591 |
| (0, 0.5, 0) | 0.4945 | 0.6886 | 0.7759 | 3.9882 | 4.1743 | 4.4716 |
| (0.083, 0.125, 0) | 0.5105 | 0.7072 | 0.7740 | 3.8434 | 4.3046 | 4.3538 |
| (0.167, −0.25, −0.25) | 0.5133 | 0.7193 | 0.7737 | 3.9986 | 4.2797 | 4.4072 |
| (0.5, 0.5, 0.5) | 0.5162 | 0.7190 | 0.7736 | 4.3344 | 4.4832 | 4.6547 |
| (0.083, 0, 0.125) | 0.5116 | 0.7167 | 0.7598 | 3.8418 | 4.2664 | 4.3475 |
| (0, 0.5, 0.25) | 0.4973 | 0.7024 | 0.7711 | 3.9945 | 4.1871 | 4.4400 |
| (0.083, 0.125, 0.125) | 0.5123 | 0.7127 | 0.7684 | 3.8501 | 4.3088 | 4.3287 |
| (0, 0.25, −0.25) | 0.4953 | 0.6934 | 0.7663 | 3.9264 | 4.2040 | 4.3433 |
| (0, 0.25, 0) | 0.5026 | 0.7061 | 0.7655 | 3.8780 | 4.2393 | 4.3938 |
| (0, 0.5, 0.5) | 0.4999 | 0.7175 | 0.7642 | 4.0015 | 4.1994 | 4.4157 |
| (0, 0.25, 0.5) | 0.4976 | 0.7101 | 0.7588 | 3.9411 | 4.2153 | 4.2969 |
| (0, 0.25, 0.25) | 0.5053 | 0.7232 | 0.7562 | 3.8887 | 4.2605 | 4.3330 |
| (0, 0, 0.5) | 0.4949 | 0.6999 | 0.7550 | 3.9029 | 4.1117 | 4.3421 |

BoltzTraP2 returned 0.8231 eV for the valence band's top and 3.7917 eV for the conduction band's bottom. Their difference is a gap of 2.969 eV, against 2.939 eV in the run that relaxed the cell, which had rVV10 and other settings. The gap is left as it is, with no hybrid's correction.

A series can swing between its points, so 40 further k-points beside the edges were calculated and kept out of the fit:

| k | V1 calculated | V1 fitted | C1 calculated | C1 fitted |
| --- | --- | --- | --- | --- |
| (0.005, −0.018, −0.011) | 0.7422 | 0.7424 | 3.7923 | 3.7924 |
| (−0.026, −0.013, 0.028) | 0.7490 | 0.7463 | 3.7959 | 3.7959 |
| (−0.016, 0.048, −0.071) | 0.7462 | 0.7474 | 3.8032 | 3.8032 |
| (−0.068, 0.088, 0.057) | 0.7522 | 0.7548 | 3.8292 | 3.8302 |
| (0.005, −0.018, 0.239) | 0.7512 | 0.7515 | 3.8359 | 3.8357 |
| (−0.026, −0.013, 0.278) | 0.7574 | 0.7555 | 3.8483 | 3.8500 |
| (−0.016, 0.048, 0.179) | 0.7477 | 0.7474 | 3.8154 | 3.8159 |
| (−0.068, 0.088, 0.307) | 0.7620 | 0.7591 | 3.8724 | 3.8767 |
| (0.005, −0.018, 0.489) | 0.7550 | 0.7551 | 3.9033 | 3.9031 |
| (−0.026, −0.013, −0.472) | 0.7569 | 0.7565 | 3.9043 | 3.9028 |
| (−0.016, 0.048, 0.429) | 0.7549 | 0.7545 | 3.8925 | 3.8936 |
| (−0.068, 0.088, −0.443) | 0.7644 | 0.7633 | 3.9286 | 3.9240 |
| (0.005, 0.232, −0.011) | 0.7652 | 0.7651 | 3.8682 | 3.8681 |
| (−0.026, 0.237, 0.028) | 0.7604 | 0.7615 | 3.8745 | 3.8744 |
| (−0.016, 0.298, −0.071) | 0.7682 | 0.7687 | 3.9194 | 3.9205 |
| (−0.068, 0.338, 0.057) | 0.7693 | 0.7702 | 3.9522 | 3.9513 |
| (0.005, 0.232, 0.239) | 0.7556 | 0.7554 | 3.8784 | 3.8782 |
| (−0.026, 0.237, 0.278) | 0.7518 | 0.7540 | 3.8925 | 3.8935 |
| (−0.016, 0.298, 0.179) | 0.7617 | 0.7613 | 3.9075 | 3.9077 |
| (−0.068, 0.338, 0.307) | 0.7614 | 0.7626 | 3.9618 | 3.9615 |
| (0.338, −0.018, 0.239) | 0.8142 | 0.8141 | 4.1991 | 4.1993 |
| (0.307, −0.013, 0.278) | 0.8154 | 0.8156 | 4.1603 | 4.1595 |
| (0.317, 0.048, 0.179) | 0.8123 | 0.8124 | 4.1631 | 4.1625 |
| (0.265, 0.088, 0.307) | 0.8150 | 0.8157 | 4.1016 | 4.0993 |
| (0.338, −0.018, 0.489) | 0.8156 | 0.8154 | 4.2067 | 4.2069 |
| (0.307, −0.013, −0.472) | 0.8152 | 0.8151 | 4.1651 | 4.1649 |
| (0.317, 0.048, 0.429) | 0.8202 | 0.8209 | 4.1789 | 4.1780 |
| (0.265, 0.088, −0.443) | 0.8193 | 0.8204 | 4.1085 | 4.1073 |
| (0.338, 0.232, 0.489) | 0.8179 | 0.8180 | 4.2102 | 4.2102 |
| (0.307, 0.237, −0.472) | 0.8199 | 0.8205 | 4.1724 | 4.1719 |
| (0.317, 0.298, 0.429) | 0.8124 | 0.8119 | 4.1884 | 4.1883 |
| (0.265, 0.338, −0.443) | 0.8137 | 0.8137 | 4.1319 | 4.1328 |
| (0.338, 0.232, −0.261) | 0.8152 | 0.8152 | 4.2030 | 4.2030 |
| (0.307, 0.237, −0.222) | 0.8156 | 0.8157 | 4.1608 | 4.1605 |
| (0.317, 0.298, −0.321) | 0.8164 | 0.8167 | 4.1854 | 4.1857 |
| (0.265, 0.338, −0.193) | 0.8133 | 0.8134 | 4.1213 | 4.1220 |
| (−0.495, −0.018, 0.489) | 0.8092 | 0.8092 | 4.3341 | 4.3341 |
| (0.474, −0.013, −0.472) | 0.8090 | 0.8089 | 4.3300 | 4.3301 |
| (0.484, 0.048, 0.429) | 0.8084 | 0.8083 | 4.3322 | 4.3322 |
| (0.432, 0.088, −0.443) | 0.8122 | 0.8120 | 4.3056 | 4.3062 |

Over all the bands, weighted by how near each level is to its edge, the root mean square miss is 1.2 meV. The series overshoots the calculated edges by 6 meV at most.

### Valleys and band edges

A valley is a minimum of a band's distance from the gap. Minima with a barrier of under 15 meV between them count as one valley, which is placed at a point of symmetry if it holds one, and its depth is that of its lowest point. These lie within 0.3 eV of their edge. Copies are those that symmetry makes, less any that are joined in that way, and more copies or bands hold more carriers at the same energy.

| Carriers | k | Depth (eV) | Copies | Bands |
| --- | --- | --- | --- | --- |
| holes | (0.5, 0, 0.5) | 0.000 | 1 | 1 |
| holes | (0, 0, 0) | 0.088 | 1 | 1 |
| holes | (0.5, 0, 0.5) | 0.283 | 1 | 1 |
| electrons | (0, 0, 0) | 0.000 | 1 | 1 |

The highest valence band is 0.08 eV wide among the calculated points, and the lowest conduction band 0.54 eV.

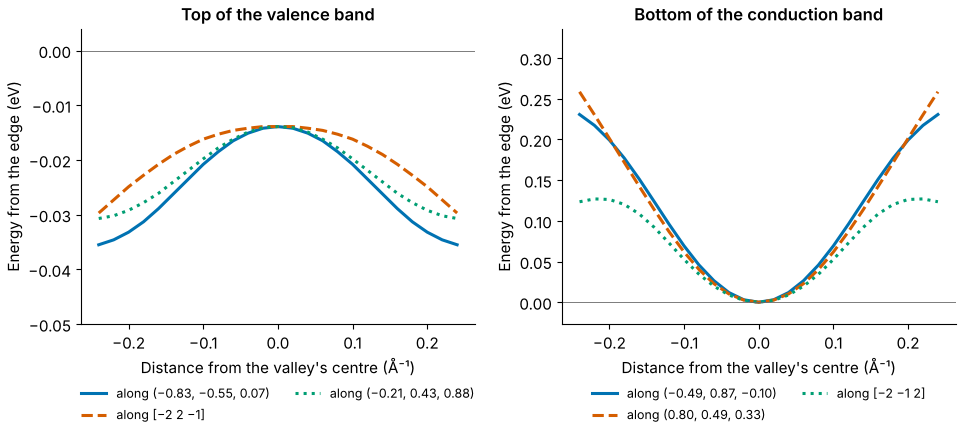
The interpolated bands of RbMgAuBr4 (S2) near each edge, in r²SCAN, along the three principal axes of that side's conductivity. Thick lines are the band at the edge, and thin ones any of the next three that come into view. The two panels have their own scales.

The band at the holes' edge, in eV from that edge, through k = (0.5, 0, 0.5):

| Distance (Å⁻¹) | Along (−0.83, −0.55, 0.07) | Along [−2 2 −1] | Along (−0.21, 0.43, 0.88) |
| --- | --- | --- | --- |
| −0.24 | −0.0355 | −0.0297 | −0.0307 |
| −0.22 | −0.0346 | −0.0273 | −0.0302 |
| −0.20 | −0.0332 | −0.0249 | −0.0292 |
| −0.18 | −0.0313 | −0.0228 | −0.0278 |
| −0.16 | −0.0289 | −0.0208 | −0.0261 |
| −0.14 | −0.0262 | −0.0190 | −0.0240 |
| −0.12 | −0.0235 | −0.0175 | −0.0219 |
| −0.10 | −0.0208 | −0.0162 | −0.0198 |
| −0.08 | −0.0185 | −0.0153 | −0.0178 |
| −0.06 | −0.0165 | −0.0146 | −0.0162 |
| −0.04 | −0.0151 | −0.0142 | −0.0149 |
| −0.02 | −0.0142 | −0.0139 | −0.0141 |
| 0.00 | −0.0139 | −0.0139 | −0.0139 |
| 0.02 | −0.0142 | −0.0139 | −0.0141 |
| 0.04 | −0.0151 | −0.0142 | −0.0149 |
| 0.06 | −0.0165 | −0.0146 | −0.0162 |
| 0.08 | −0.0185 | −0.0153 | −0.0178 |
| 0.10 | −0.0208 | −0.0162 | −0.0198 |
| 0.12 | −0.0235 | −0.0175 | −0.0219 |
| 0.14 | −0.0262 | −0.0190 | −0.0240 |
| 0.16 | −0.0289 | −0.0208 | −0.0261 |
| 0.18 | −0.0313 | −0.0228 | −0.0278 |
| 0.20 | −0.0332 | −0.0249 | −0.0292 |
| 0.22 | −0.0346 | −0.0273 | −0.0302 |
| 0.24 | −0.0355 | −0.0297 | −0.0307 |

Its rise is its mean move away from the gap at ±0.04 Å⁻¹, and a parabola has m/mₑ = 3.81 eV Å² × k² over that rise. These masses are the fitted series' at this one point, and the next section's average over all the warm carriers. A rise that is smaller than the fit's miss of 1.2 meV gives only a rough one.

| Along | Rise (meV) | Mass (mₑ) |
| --- | --- | --- |
| (−0.83, −0.55, 0.07) | 1.20 | 5.1 |
| [−2 2 −1] | 0.30 | 20 |
| (−0.21, 0.43, 0.88) | 1.00 | 6.1 |

The band at the electrons' edge, in eV from that edge, through k = (0, 0, 0):

| Distance (Å⁻¹) | Along (−0.49, 0.87, −0.10) | Along (0.80, 0.49, 0.33) | Along [−2 −1 2] |
| --- | --- | --- | --- |
| −0.24 | 0.2306 | 0.2585 | 0.1234 |
| −0.22 | 0.2172 | 0.2302 | 0.1269 |
| −0.20 | 0.1992 | 0.2011 | 0.1262 |
| −0.18 | 0.1769 | 0.1716 | 0.1201 |
| −0.16 | 0.1512 | 0.1423 | 0.1084 |
| −0.14 | 0.1236 | 0.1137 | 0.0920 |
| −0.12 | 0.0957 | 0.0865 | 0.0726 |
| −0.10 | 0.0692 | 0.0617 | 0.0526 |
| −0.08 | 0.0457 | 0.0402 | 0.0344 |
| −0.06 | 0.0264 | 0.0228 | 0.0197 |
| −0.04 | 0.0119 | 0.0102 | 0.0089 |
| −0.02 | 0.0030 | 0.0026 | 0.0023 |
| 0.00 | 0.0000 | 0.0000 | 0.0000 |
| 0.02 | 0.0030 | 0.0026 | 0.0023 |
| 0.04 | 0.0119 | 0.0102 | 0.0089 |
| 0.06 | 0.0264 | 0.0228 | 0.0197 |
| 0.08 | 0.0457 | 0.0402 | 0.0344 |
| 0.10 | 0.0692 | 0.0617 | 0.0526 |
| 0.12 | 0.0957 | 0.0865 | 0.0726 |
| 0.14 | 0.1236 | 0.1137 | 0.0920 |
| 0.16 | 0.1512 | 0.1423 | 0.1084 |
| 0.18 | 0.1769 | 0.1716 | 0.1201 |
| 0.20 | 0.1992 | 0.2011 | 0.1262 |
| 0.22 | 0.2172 | 0.2302 | 0.1269 |
| 0.24 | 0.2306 | 0.2585 | 0.1234 |

Its rises and masses are found in the same way.

| Along | Rise (meV) | Mass (mₑ) |
| --- | --- | --- |
| (−0.49, 0.87, −0.10) | 11.90 | 0.51 |
| (0.80, 0.49, 0.33) | 10.20 | 0.60 |
| [−2 −1 2] | 8.90 | 0.68 |

### Effective masses

The mass that counts for conduction averages over every valley and band that the carriers occupy. With one time τ between collisions, σ = ne²τ/m, so the calculated σ/τ and n give the tensor 1/m without any knowledge of τ.

For holes at 300 K, BoltzTraP2 returned these densities and conductivities, with σ/τ in 10¹⁶ S/(m s):

| Fermi level into the band (eV) | Holes per cm³ | xx | xy | xz | yy | yz | zz |
| --- | --- | --- | --- | --- | --- | --- | --- |
| −0.270 | 1.16×10¹⁶ | 0.0032 | 0.0009 | 0.0001 | 0.0024 | −0.0005 | 0.0012 |
| −0.250 | 2.52×10¹⁶ | 0.0069 | 0.0019 | 0.0003 | 0.0052 | −0.0011 | 0.0026 |
| −0.230 | 5.47×10¹⁶ | 0.0149 | 0.0040 | 0.0005 | 0.0112 | −0.0024 | 0.0057 |
| −0.210 | 1.18×10¹⁷ | 0.0324 | 0.0087 | 0.0012 | 0.0244 | −0.0052 | 0.0123 |
| −0.190 | 2.57×10¹⁷ | 0.0702 | 0.0189 | 0.0026 | 0.0528 | −0.0113 | 0.0268 |
| −0.170 | 5.56×10¹⁷ | 0.1521 | 0.0410 | 0.0055 | 0.1144 | −0.0246 | 0.0580 |
| −0.150 | 1.21×10¹⁸ | 0.3293 | 0.0887 | 0.0120 | 0.2476 | −0.0532 | 0.1255 |
| −0.130 | 2.61×10¹⁸ | 0.7121 | 0.1918 | 0.0259 | 0.5352 | −0.1150 | 0.2712 |
| −0.110 | 5.64×10¹⁸ | 1.5356 | 0.4133 | 0.0558 | 1.1531 | −0.2478 | 0.5842 |
| −0.090 | 1.21×10¹⁹ | 3.2919 | 0.8852 | 0.1189 | 2.4670 | −0.5309 | 1.2493 |
| −0.070 | 2.59×10¹⁹ | 6.9692 | 1.8696 | 0.2491 | 5.1997 | −1.1220 | 2.6320 |
| −0.050 | 5.45×10¹⁹ | 14.3766 | 3.8382 | 0.5025 | 10.6282 | −2.3076 | 5.3768 |

Between those rows, the 1.0×10¹⁷ holes per cm³ of a net doping of 10¹⁷ have this σ/τ, in the same unit:

```
    0.027340     0.007366     0.000997
    0.007366     0.020566    -0.004416
    0.000997    -0.004416     0.010421
```

Dividing by ne²/mₑ = 0.2818, also in that unit, gives 1/m in 1/mₑ:

```
    0.09702     0.02614     0.00354
    0.02614     0.07298    -0.01567
    0.00354    -0.01567     0.03698
```

Its principal masses are 8.8 along (0.83, 0.55, −0.07), 16 along [−2 2 −1] and over 30 along (−0.21, 0.43, 0.88). The conductivity mass of grains side by side is their harmonic mean, 14.5 mₑ. The Fermi level lies 0.214 eV from the edge, inside the gap, where one parabolic band of free electrons would hold 6.28×10¹⁵ per cm³. The density-of-states mass is therefore (1.00×10¹⁷/6.28×10¹⁵)^(2/3) = 6.33 mₑ.

With four different tenths of the k-points left out of the fit, though never the two at the edges, the conductivity mass is 14.57, 14.62, 14.50 and 14.45. Its largest change, 0.13 mₑ, is taken as the error from the sampling.

For electrons at 300 K, BoltzTraP2 returned these densities and conductivities, with σ/τ in 10¹⁶ S/(m s):

| Fermi level into the band (eV) | Electrons per cm³ | xx | xy | xz | yy | yz | zz |
| --- | --- | --- | --- | --- | --- | --- | --- |
| −0.179 | 1.30×10¹⁶ | 0.0525 | −0.0035 | 0.0041 | 0.0576 | 0.0002 | 0.0419 |
| −0.159 | 2.82×10¹⁶ | 0.1137 | −0.0076 | 0.0090 | 0.1249 | 0.0004 | 0.0907 |
| −0.139 | 6.11×10¹⁶ | 0.2462 | −0.0164 | 0.0194 | 0.2705 | 0.0010 | 0.1964 |
| −0.119 | 1.32×10¹⁷ | 0.5327 | −0.0354 | 0.0421 | 0.5851 | 0.0021 | 0.4247 |
| −0.099 | 2.86×10¹⁷ | 1.1499 | −0.0764 | 0.0908 | 1.2629 | 0.0045 | 0.9163 |
| −0.079 | 6.14×10¹⁷ | 2.4706 | −0.1640 | 0.1948 | 2.7123 | 0.0098 | 1.9661 |
| −0.059 | 1.31×10¹⁸ | 5.2567 | −0.3488 | 0.4137 | 5.7654 | 0.0211 | 4.1715 |
| −0.039 | 2.74×10¹⁸ | 10.9697 | −0.7271 | 0.8599 | 12.0078 | 0.0450 | 8.6535 |
| −0.019 | 5.55×10¹⁸ | 22.0911 | −1.4609 | 1.7173 | 24.0889 | 0.0943 | 17.2197 |
| +0.001 | 1.07×10¹⁹ | 42.0228 | −2.7665 | 3.2146 | 45.5024 | 0.1903 | 32.0195 |
| +0.021 | 1.91×10¹⁹ | 74.0888 | −4.8392 | 5.5038 | 79.2863 | 0.3623 | 54.2208 |
| +0.041 | 3.18×10¹⁹ | 120.2250 | −7.7543 | 8.4939 | 126.3460 | 0.6404 | 82.3295 |
| +0.061 | 4.94×10¹⁹ | 180.7250 | −11.4390 | 11.7728 | 184.9410 | 1.0445 | 111.7320 |
| +0.081 | 7.23×10¹⁹ | 254.9720 | −15.6902 | 14.6843 | 251.1780 | 1.5773 | 136.0390 |

Between those rows, the 1.0×10¹⁷ electrons per cm³ of a net doping of 10¹⁷ have this σ/τ, in the same unit:

```
    0.4027    -0.0267     0.0318
   -0.0267     0.4424     0.0016
    0.0318     0.0016     0.3211
```

Dividing by ne²/mₑ = 0.2818, also in that unit, gives 1/m in 1/mₑ:

```
    1.429    -0.095     0.113
   -0.095     1.570     0.006
    0.113     0.006     1.140
```

Its principal masses are 0.62 along [−1 1 0], 0.71 along (0.80, 0.49, 0.34) and 0.91 along [−2 −1 2]. The conductivity mass of grains side by side is their harmonic mean, 0.725 mₑ. The Fermi level lies 0.126 eV from the edge, inside the gap, where one parabolic band of free electrons would hold 1.92×10¹⁷ per cm³. The density-of-states mass is therefore (1.00×10¹⁷/1.92×10¹⁷)^(2/3) = 0.647 mₑ.

With four different tenths of the k-points left out of the fit, though never the two at the edges, the conductivity mass is 0.7252, 0.7400, 0.7167 and 0.7249. Its largest change, 0.015 mₑ, is taken as the error from the sampling. BoltzTraP2's four fits and sums, for both carriers, took 10 s on 4 CPUs (AMD EPYC).

Hotter carriers reach further from the edge, where a band is no longer a parabola and other valleys begin:

| Carriers | T (K) | Lightest | Middle | Heaviest | Conductivity mass | Density-of-states mass |
| --- | --- | --- | --- | --- | --- | --- |
| holes | 300 | 8.76 | 15.5 | over 30 | 14.5 | 6.33 |
| holes | 600 | 16.7 | 25.7 | over 30 | 26.2 | 4.88 |
| holes | 900 | 25.3 | over 30 | over 30 | over 30 | 4.06 |
| electrons | 300 | 0.616 | 0.705 | 0.911 | 0.725 | 0.647 |
| electrons | 600 | 0.815 | 0.962 | 1.65 | 1.04 | 0.727 |
| electrons | 900 | 0.975 | 1.42 | 2.79 | 1.44 | 0.779 |

### The undoped crystal

A band holds carriers as N = 2(m kT/2πħ²)^(3/2) levels at its edge would, with m the density-of-states mass above. Heat then excites nᵢ = √(N_c N_v) exp(−E_g/2kT) of each kind. The gap is 2.969 eV, as these bands have it, with no hybrid's correction, which may make nᵢ too high, and is kept at its value for atoms at rest.

| T (K) | N_c (per cm³) | N_v (per cm³) | E_g/2kT | nᵢ (per cm³) | Fermi level above the valence top (eV) |
| --- | --- | --- | --- | --- | --- |
| 300 | 1.31×10¹⁹ | 4.00×10²⁰ | 57.42 | 8.38×10⁻⁶ | 1.529 |
| 600 | 4.40×10¹⁹ | 7.64×10²⁰ | 28.71 | 6.25×10⁷ | 1.558 |
| 900 | 8.96×10¹⁹ | 1.07×10²¹ | 19.14 | 1.51×10¹² | 1.580 |

### The Hall effect

With one kind of carrier alone, a Hall measurement gives n/r in place of the carriers' density n. With one time between collisions, the factor r is 1 for a single parabolic band, and departs from it where bands are warped or where light and heavy carriers conduct together. The sums were taken on a mesh of 75×35×27. For each carrier, S is the sum of v²(−∂f/∂E) along an axis, in 1/mₑ, and A is that of the slopes times the band's curvature in the plane of two axes, in 1/mₑ². For a field along axis 3, r₃ = A₁₂/(S₁S₂), and likewise for the others. None is given where the carriers would have to move along an axis with a mass over 3, since they would hop. A time that changes with energy would raise r. The fit and these sums took 6 s on 16 CPUs (AMD EPYC).

For electrons, axes 1, 2 and 3 lie along [−1 1 0], (0.80, 0.49, 0.34) and [−2 −1 2].

| T (K) | Per cm³ | S₁ | S₂ | S₃ | A₂₃ | A₁₃ | A₁₂ | r₁ | r₂ | r₃ |
| --- | --- | --- | --- | --- | --- | --- | --- | --- | --- | --- |
| 300 | 10¹⁷ | 1.623 | 1.419 | 1.098 | 1.630 | 1.877 | 2.364 | 1.05 | 1.05 | 1.03 |
| 300 | 10¹⁹ | 1.573 | 1.379 | 1.037 | 1.509 | 1.735 | 2.236 | 1.06 | 1.06 | 1.03 |
| 300 | 10²⁰ | 1.200 | 1.085 | 0.5700 | 0.6875 | 0.7962 | 1.388 | 1.15 | 1.17 | 1.07 |
| 600 | 10¹⁷ | 1.152 | 1.083 | 0.6388 | 0.8373 | 0.9628 | 1.433 | 1.24 | 1.32 | 1.15 |
| 600 | 10¹⁹ | 1.121 | 1.061 | 0.6090 | 0.7861 | 0.9038 | 1.372 | 1.25 | 1.33 | 1.16 |
| 600 | 10²⁰ | 0.8800 | 0.8982 | 0.4036 | 0.4494 | 0.5162 | 0.9428 | 1.36 | 1.49 | 1.22 |
| 900 | 10¹⁷ | 0.8202 | 0.8573 | 0.4124 | 0.4819 | 0.5480 | 0.9075 | 1.47 | 1.65 | 1.33 |
| 900 | 10¹⁹ | 0.8023 | 0.8451 | 0.3990 | 0.4604 | 0.5229 | 0.8776 | 1.48 | 1.67 | 1.33 |
| 900 | 10²⁰ | 0.6589 | 0.7489 | 0.3021 | 0.3092 | 0.3466 | 0.6520 | 1.59 | 1.82 | 1.40 |

### Limits

A mass's error bar is its largest change when a tenth of the k-points is left out of the fit. That covers the sampling alone, and not the functional or the model. Spin–orbit coupling is left out of S2, though heavy elements make up much of a band edge in the run that relaxed the cell, so that side's mass is uncertain. No Boltzmann mobility is given for holes. The holes' conductivity mass is over 3 electron masses, so they would go only about an atomic spacing between collisions, and band transport doesn't describe them. No Boltzmann mobility is given for electrons. It would need the static permittivity and the elastic constants of this cell from DFT. Whether the crystal can be doped is a question for its defects.

## Thermoelectric transport in RbMgAuBr4 (S2)

The bands are VASP's, in r²SCAN, with a Hubbard U where the polymorph has one.

The values are those of state S2, which stands for the polymorph. The bands, and any rates of scattering, are those of the calculation of the carriers.

### From the bands alone

The Seebeck coefficient S is the mean entropy that a carrier takes with it, over its charge. It depends on how the time between collisions changes with energy, and not on its size, so with few carriers, all of one kind, the bands nearly settle it. Rigid bands are filled to each doping. Two simple models show how much it hangs on the scattering: one time for all carriers, and a rate in proportion to the density of states, as sound waves give. σ/τ is the conductivity for each second of that one time. A mean S is tr(σS)/tr σ, in which each direction counts by its conductivity, so off-diagonal terms can put it outside the three entries shown. The second model's rate can turn the sign of S, which is that model's doing and no prediction. Where heat excites about as many carriers as the doping gives, electrons and holes cancel in S, which then hangs on the gap and on the ratio of their times.

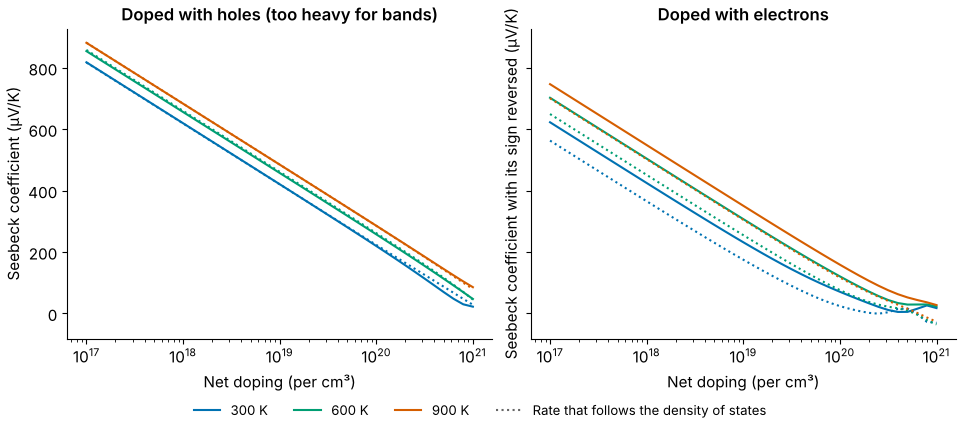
The Seebeck coefficient of RbMgAuBr4 (S2) from its bands alone, for grains side by side. Solid lines give every carrier the same time between collisions, and dotted ones a rate of scattering in proportion to the density of states. Where the carriers are too heavy for bands, the values are only formal.

With holes, which are too heavy for band transport, so that these are formal values, BoltzTraP2's sums give the following, with S in μV/K:

| T (K) | Net doping per cm³ | Fermi level into the band (eV) | S xx | S yy | S zz | Mean S | Mean S in the second model | σ/τ (S/(m s)) |
| --- | --- | --- | --- | --- | --- | --- | --- | --- |
| 300 | 10¹⁷ | −0.214 | +825 | +803 | +825 | +818 | +818 | 1.94×10¹⁴ |
| 300 | 3×10¹⁷ | −0.186 | +730 | +708 | +731 | +724 | +723 | 5.83×10¹⁴ |
| 300 | 10¹⁸ | −0.155 | +626 | +604 | +627 | +620 | +619 | 1.94×10¹⁵ |
| 300 | 3×10¹⁸ | −0.126 | +532 | +510 | +532 | +525 | +525 | 5.82×10¹⁵ |
| 300 | 10¹⁹ | −0.095 | +428 | +405 | +429 | +421 | +421 | 1.93×10¹⁶ |
| 300 | 3×10¹⁹ | −0.066 | +332 | +310 | +334 | +326 | +327 | 5.69×10¹⁶ |
| 300 | 10²⁰ | −0.033 | +225 | +202 | +232 | +220 | +224 | 1.79×10¹⁷ |
| 300 | 3×10²⁰ | +0.002 | +119 | +96 | +146 | +119 | +130 | 4.49×10¹⁷ |
| 300 | 10²¹ | +0.064 | −29 | −36 | +115 | +22 | +28 | 7.38×10¹⁷ |
| 600 | 10¹⁷ | −0.462 | +843 | +832 | +894 | +855 | +859 | 1.07×10¹⁴ |
| 600 | 3×10¹⁷ | −0.406 | +748 | +738 | +799 | +760 | +764 | 3.22×10¹⁴ |
| 600 | 10¹⁸ | −0.343 | +645 | +634 | +695 | +656 | +660 | 1.07×10¹⁵ |
| 600 | 3×10¹⁸ | −0.286 | +550 | +539 | +601 | +562 | +566 | 3.22×10¹⁵ |
| 600 | 10¹⁹ | −0.224 | +446 | +435 | +497 | +458 | +462 | 1.07×10¹⁶ |
| 600 | 3×10¹⁹ | −0.166 | +350 | +340 | +402 | +363 | +367 | 3.17×10¹⁶ |
| 600 | 10²⁰ | −0.102 | +244 | +234 | +299 | +258 | +262 | 1.02×10¹⁷ |
| 600 | 3×10²⁰ | −0.037 | +142 | +132 | +206 | +160 | +164 | 2.72×10¹⁷ |
| 600 | 10²¹ | +0.058 | +12 | +9 | +94 | +47 | +45 | 6.00×10¹⁷ |
| 900 | 10¹⁷ | −0.719 | +864 | +855 | +923 | +882 | +882 | 7.57×10¹³ |
| 900 | 3×10¹⁷ | −0.634 | +770 | +761 | +828 | +787 | +787 | 2.27×10¹⁴ |
| 900 | 10¹⁸ | −0.541 | +666 | +657 | +724 | +684 | +684 | 7.57×10¹⁴ |
| 900 | 3×10¹⁸ | −0.455 | +571 | +562 | +630 | +589 | +589 | 2.27×10¹⁵ |
| 900 | 10¹⁹ | −0.362 | +467 | +458 | +526 | +485 | +485 | 7.54×10¹⁵ |
| 900 | 3×10¹⁹ | −0.276 | +372 | +363 | +431 | +390 | +390 | 2.24×10¹⁶ |
| 900 | 10²⁰ | −0.179 | +267 | +258 | +327 | +286 | +286 | 7.25×10¹⁶ |
| 900 | 3×10²⁰ | −0.086 | +168 | +159 | +232 | +190 | +189 | 1.99×10¹⁷ |
| 900 | 10²¹ | +0.043 | +58 | +47 | +126 | +86 | +80 | 4.85×10¹⁷ |

With four different tenths of the k-points left out of the fit, the mean S at 300 K and 10¹⁹ holes per cm³ is +421.1, +421.0, +421.0 and +421.5.

With electrons, BoltzTraP2's sums give the following, with S in μV/K:

| T (K) | Net doping per cm³ | Fermi level into the band (eV) | S xx | S yy | S zz | Mean S | Mean S in the second model | σ/τ (S/(m s)) |
| --- | --- | --- | --- | --- | --- | --- | --- | --- |
| 300 | 10¹⁷ | −0.126 | −637 | −625 | −603 | −623 | −563 | 3.89×10¹⁵ |
| 300 | 3×10¹⁷ | −0.097 | −542 | −530 | −508 | −528 | −469 | 1.17×10¹⁶ |
| 300 | 10¹⁸ | −0.066 | −439 | −427 | −405 | −425 | −366 | 3.87×10¹⁶ |
| 300 | 3×10¹⁸ | −0.036 | −346 | −334 | −311 | −332 | −273 | 1.15×10¹⁷ |
| 300 | 10¹⁹ | −0.001 | −248 | −234 | −209 | −232 | −175 | 3.74×10¹⁷ |
| 300 | 3×10¹⁹ | +0.039 | −167 | −150 | −118 | −148 | −94 | 1.04×10¹⁸ |
| 300 | 10²⁰ | +0.101 | −98 | −67 | −19 | −71 | −24 | 2.68×10¹⁸ |
| 300 | 3×10²⁰ | +0.191 | −47 | +37 | +58 | −13 | −2 | 4.40×10¹⁸ |
| 300 | 10²¹ | +0.428 | −10 | −39 | −39 | −18 | +30 | 6.97×10¹⁸ |
| 600 | 10¹⁷ | −0.315 | −735 | −692 | −661 | −703 | −650 | 2.70×10¹⁵ |
| 600 | 3×10¹⁷ | −0.258 | −640 | −597 | −566 | −608 | −555 | 8.09×10¹⁵ |
| 600 | 10¹⁸ | −0.195 | −537 | −493 | −462 | −505 | −452 | 2.69×10¹⁶ |
| 600 | 3×10¹⁸ | −0.138 | −443 | −399 | −368 | −410 | −357 | 8.03×10¹⁶ |
| 600 | 10¹⁹ | −0.073 | −340 | −295 | −264 | −308 | −255 | 2.62×10¹⁷ |
| 600 | 3×10¹⁹ | −0.010 | −250 | −201 | −169 | −216 | −165 | 7.42×10¹⁷ |
| 600 | 10²⁰ | +0.073 | −158 | −97 | −63 | −121 | −76 | 2.05×10¹⁸ |
| 600 | 3×10²⁰ | +0.183 | −80 | +13 | +19 | −47 | −23 | 3.91×10¹⁸ |
| 600 | 10²¹ | +0.411 | −12 | −64 | −57 | −23 | +36 | 6.29×10¹⁸ |
| 900 | 10¹⁷ | −0.527 | −781 | −723 | −701 | −747 | −701 | 1.96×10¹⁵ |
| 900 | 3×10¹⁷ | −0.442 | −687 | −628 | −606 | −652 | −606 | 5.89×10¹⁵ |
| 900 | 10¹⁸ | −0.348 | −583 | −524 | −502 | −549 | −503 | 1.96×10¹⁶ |
| 900 | 3×10¹⁸ | −0.263 | −488 | −429 | −408 | −454 | −408 | 5.85×10¹⁶ |
| 900 | 10¹⁹ | −0.168 | −385 | −325 | −304 | −351 | −305 | 1.92×10¹⁷ |
| 900 | 3×10¹⁹ | −0.077 | −292 | −230 | −209 | −258 | −213 | 5.53×10¹⁷ |
| 900 | 10²⁰ | +0.033 | −193 | −124 | −107 | −159 | −117 | 1.61×10¹⁸ |
| 900 | 3×10²⁰ | +0.164 | −106 | −24 | −36 | −79 | −44 | 3.44×10¹⁸ |
| 900 | 10²¹ | +0.392 | −20 | −47 | −54 | −27 | +27 | 5.82×10¹⁸ |

With four different tenths of the k-points left out of the fit, the mean S at 300 K and 10¹⁹ electrons per cm³ is −232.1, −234.1, −229.8 and −231.9.

### Limits

The error bar on a Seebeck coefficient from the bands alone is its largest change when a tenth of the k-points is left out of the fit. That covers the sampling alone, and not the functional or the model. Spin–orbit coupling is left out of S2, though heavy elements make up much of a band edge in the run that relaxed the cell, so that side's mass is uncertain. No power factor is given for holes. The holes' conductivity mass is over 3 electron masses, so they would go only about an atomic spacing between collisions, and band transport doesn't describe them. No power factor is given for electrons. It would need the static permittivity and the elastic constants of this cell from DFT. The holes are so heavy that they may hop, and the Seebeck coefficient of a band then doesn't apply. The bands are taken as rigid, and as they are at 0 K. Whether the crystal can be doped so far, or survives these temperatures, isn't decided here.
